# Simulated properties of Sr2CdSi6Pb3O18, polymorph S37

The nominal charges in Sr2CdSi6Pb3O18 are Sr +2, Cd +2, Si +4, Pb +2 and O -2. A structure search gave the polymorphs and their orderings their names. “The learned potential” is the interatomic potential of that search. Our DFT code, like VASP, is a plane-wave DFT code. These logs supplement a report on the compound, whose other calculations supply the inputs that aren't derived here.

S37, an ordered state, as relaxed in r²SCAN+rVV10 with no U, in fractional coordinates:
P-1; a 8.438, b 10.054, c 10.758, α 110.9, β 90.2, γ 99.8
Sr 2i 0.495 0.995 0.247
Sr 2i 0.997 0.007 0.756
Cd 2i 0.691 0.703 0.560
Si 2i 0.364 0.714 0.372
Si 2i 0.020 0.713 0.367
Si 2i 0.748 0.995 0.005
Si 2i 0.138 0.282 0.149
Si 2i 0.474 0.281 0.151
Si 2i 0.245 0.983 0.512
Pb 2i 0.826 0.342 0.298
Pb 2i 0.667 0.650 0.216
Pb 2i 0.821 0.348 0.940
O 2i 0.175 0.632 0.369
O 2i 0.999 0.364 0.126
O 2i 0.502 0.629 0.392
O 2i 0.767 0.086 0.162
O 2i 0.849 0.625 0.387
O 2i 0.323 0.364 0.143
O 2i 0.887 0.744 0.712
O 2i 0.645 0.370 0.133
O 2i 0.878 0.880 0.973
O 2i 0.067 0.871 0.493
O 2i 0.234 0.914 0.092
O 2i 0.489 0.254 0.289
O 2i 0.606 0.256 0.765
O 2i 0.002 0.741 0.229
O 2i 0.734 0.907 0.337
O 2i 0.428 0.121 0.028
O 2i 0.377 0.872 0.497
O 2i 0.741 0.950 0.603
Sr has 8 O at 2.48–2.88 Å; Cd has 5 O at 2.21–2.31 Å; Si has 4 O at 1.60–1.68 Å; Pb has 5 or 6 O at 2.38–2.82 Å.
By those neighbours, the Sr polyhedra share edges with one another and form chains; no two Cd share an anion; the Si polyhedra share corners with one another and form isolated groups; the Pb polyhedra share corners and edges with one another and form chains. All the bonds between cations and anions together form a three-dimensional network.

A calculation below may use another cell or other axes, or relax the structure again.

## Charges and bonding of Sr2CdSi6Pb3O18 in polymorph S37

It is one ordered structure, in space group P-1.

Bader's analysis divides space at the surfaces across which the electron density has no gradient, so that each nucleus has a basin. The basins were found in the density of all electrons, rebuilt from the projector-augmented waves, with the weights of Yu and Trinkle in critic2. The smooth valence density was then added up in them, since a grid can't resolve the cusps at the nuclei.

The cell has 60 atoms, and these vectors in Å, which fix the axes x, y and z and all fractional coordinates: a₁ = (8.4378, 0.0136, 0.0022); a₂ = (-1.7340, 9.9028, 0.0220); a₃ = (-0.0422, -3.9213, 10.0173). The density is that of r²SCAN+rVV10 in VASP at 600 eV, on a 2×2×2 mesh of k-points, and is tabulated on a grid of 128×144×160 points.

```
       N       E                     dE             d eps       ncg     rms          rms(c)
DAV:   1    -0.924980955155E+03   -0.92498E+03   -0.11877E+01  6120   0.174E+01    0.189E+01
DAV:   2    -0.924961990754E+03    0.18964E-01   -0.77114E-01  7464   0.393E+00    0.119E+01
DAV:   3    -0.924956128130E+03    0.58626E-02   -0.42641E-01  7328   0.253E+00    0.237E+00
DAV:   4    -0.924933531087E+03    0.22597E-01   -0.12207E-01  7712   0.161E+00    0.105E+00
DAV:   5    -0.924934013466E+03   -0.48238E-03   -0.12518E-02  7592   0.418E-01    0.213E-01
DAV:   6    -0.924933820956E+03    0.19251E-03   -0.88014E-04  7696   0.151E-01    0.124E-01
DAV:   7    -0.924933835374E+03   -0.14417E-04   -0.48223E-04  7392   0.937E-02    0.797E-02
DAV:   8    -0.924933821855E+03    0.13519E-04   -0.58109E-05  3880   0.535E-02
   1 F= -.92493382E+03 E0= -.92493382E+03  d E =-.137848-114
```

This is critic2's table, with the atoms in order of atomic number. Volumes are in bohr³, each of 0.14818 Å³. The last column has the valence electrons in each basin, and the columns cp, ncp and mult, which label the sites, aren't used. Nor are Pop and Lap, the sums of the whole density and its Laplacian, which the cusps spoil.

```
* Integrated atomic properties
# Integrable properties 1 to 4
# Id   cp   ncp   Name  Z   mult     Volume            Pop             Lap          electrons
  1    1    1      O    8   --   1.14610450E+02  9.69031501E+00  1.71181272E+00  7.64938467E+00
  2    2    2      O    8   --   1.07776205E+02  9.50587181E+00  1.12281976E+00  7.50093880E+00
  3    3    3      O    8   --   1.13160321E+02  9.45664653E+00  5.78870352E-01  7.46842984E+00
  4    4    4      O    8   --   1.01935103E+02  9.58366779E+00  4.75256584E-01  7.55481508E+00
  5    5    5      O    8   --   1.03930653E+02  9.55287187E+00 -4.18251201E-01  7.48721496E+00
  6    6    6      O    8   --   1.17430552E+02  9.64398287E+00 -1.19470375E+00  7.65324265E+00
  7    7    7      O    8   --   1.04029671E+02  9.53608114E+00  1.44275035E+00  7.52082749E+00
  8    8    8      O    8   --   1.04119102E+02  9.49570511E+00 -2.85120951E-02  7.50815436E+00
  9    9    9      O    8   --   1.00839436E+02  9.64623233E+00 -6.23740384E-01  7.65462006E+00
  10   10   9      O    8   --   1.00839436E+02  9.64623233E+00 -6.23740384E-01  7.65462006E+00
  11   11   10     O    8   --   9.92892515E+01  9.63824812E+00  5.34904072E-01  7.65043111E+00
  12   12   11     O    8   --   1.03587099E+02  9.59230643E+00 -5.97531876E+00  7.55008710E+00
  13   13   12     O    8   --   1.04380684E+02  9.49881705E+00  2.61283503E-01  7.52681145E+00
  14   14   13     O    8   --   1.03476417E+02  9.51301823E+00  1.01283210E+00  7.53527652E+00
  15   15   14     O    8   --   1.05226830E+02  9.52474137E+00  1.22228637E+00  7.53795080E+00
  16   16   15     O    8   --   1.02214199E+02  9.57441605E+00 -2.50211929E-01  7.55308534E+00
  17   17   11     O    8   --   1.03587099E+02  9.59230643E+00 -5.97531876E+00  7.55008710E+00
  18   18   16     O    8   --   1.01284295E+02  9.65012638E+00  5.76116222E-01  7.65204205E+00
  19   19   6      O    8   --   1.17430552E+02  9.64398287E+00 -1.19470375E+00  7.65324265E+00
  20   20   3      O    8   --   1.13160321E+02  9.45664653E+00  5.78870352E-01  7.46842984E+00
  21   21   2      O    8   --   1.07776205E+02  9.50587181E+00  1.12281976E+00  7.50093880E+00
  22   22   15     O    8   --   1.02214199E+02  9.57441605E+00 -2.50211929E-01  7.55308534E+00
  23   23   8      O    8   --   1.04119102E+02  9.49570511E+00 -2.85120953E-02  7.50815436E+00
  24   24   1      O    8   --   1.14610450E+02  9.69031501E+00  1.71181272E+00  7.64938467E+00
  25   25   13     O    8   --   1.03476417E+02  9.51301823E+00  1.01283210E+00  7.53527652E+00
  26   26   5      O    8   --   1.03930653E+02  9.55287187E+00 -4.18251201E-01  7.48721496E+00
  27   27   17     O    8   --   9.93276132E+01  9.64217124E+00 -1.38075131E-01  7.65303944E+00
  28   28   17     O    8   --   9.93276132E+01  9.64217124E+00 -1.38075131E-01  7.65303944E+00
  29   29   16     O    8   --   1.01284295E+02  9.65012638E+00  5.76116223E-01  7.65204205E+00
  30   30   18     O    8   --   1.00311063E+02  9.54937732E+00  2.70515657E-01  7.55710973E+00
  31   31   14     O    8   --   1.05226830E+02  9.52474137E+00  1.22228637E+00  7.53795080E+00
  32   32   7      O    8   --   1.04029671E+02  9.53608114E+00  1.44275035E+00  7.52082749E+00
  33   33   12     O    8   --   1.04380684E+02  9.49881705E+00  2.61283503E-01  7.52681145E+00
  34   34   4      O    8   --   1.01935103E+02  9.58366779E+00  4.75256584E-01  7.55481508E+00
  35   35   18     O    8   --   1.00311063E+02  9.54937732E+00  2.70515657E-01  7.55710973E+00
  36   36   10     O    8   --   9.92892515E+01  9.63824812E+00  5.34904072E-01  7.65043111E+00
  37   37   19     Si   14  --   2.07069971E+01  1.04872469E+01 -2.65185739E-01  7.97359571E-01
  38   38   20     Si   14  --   2.04205891E+01  1.05745562E+01 -8.60832932E-01  7.96146108E-01
  39   39   21     Si   14  --   2.04302191E+01  1.06777885E+01  2.50910699E-01  7.98607340E-01
  40   40   21     Si   14  --   2.04302191E+01  1.06777885E+01  2.50910699E-01  7.98607340E-01
  41   41   22     Si   14  --   2.05569878E+01  1.05833988E+01 -1.51771865E+00  7.97649814E-01
  42   42   23     Si   14  --   2.02688726E+01  1.05061968E+01 -1.09404510E+00  7.95954871E-01
  43   43   22     Si   14  --   2.05569878E+01  1.05833988E+01 -1.51771865E+00  7.97649814E-01
  44   44   23     Si   14  --   2.02688726E+01  1.05061968E+01 -1.09404510E+00  7.95954871E-01
  45   45   24     Si   14  --   2.02495607E+01  1.05474061E+01  3.76778419E-01  7.99393592E-01
  46   46   24     Si   14  --   2.02495607E+01  1.05474061E+01  3.76778419E-01  7.99393592E-01
  47   47   19     Si   14  --   2.07069971E+01  1.04872469E+01 -2.65185739E-01  7.97359571E-01
  48   48   20     Si   14  --   2.04205891E+01  1.05745562E+01 -8.60832932E-01  7.96146108E-01
  49   49   25     Sr   38  --   1.08825138E+02  3.48528793E+01  7.38746108E-01  8.33876513E+00
  50   50   25     Sr   38  --   1.08825138E+02  3.48528793E+01  7.38746108E-01  8.33876513E+00
  51   51   26     Sr   38  --   1.09229620E+02  3.54234838E+01 -1.67139929E-01  8.33789808E+00
  52   52   26     Sr   38  --   1.09229620E+02  3.54234838E+01 -1.67139929E-01  8.33789808E+00
  53   53   27     Cd   48  --   1.11282189E+02  4.48268269E+01 -1.14881702E+00  1.06328514E+01
  54   54   27     Cd   48  --   1.11282189E+02  4.48268269E+01 -1.14881702E+00  1.06328514E+01
  55   55   28     Pb   82  --   1.64284574E+02  7.48040656E+01 -9.51904365E-01  1.45622452E+01
  56   56   29     Pb   82  --   1.69401864E+02  7.43246275E+01  4.26235004E-01  1.45824011E+01
  57   57   30     Pb   82  --   1.54984548E+02  7.99906121E+01  3.63233906E+00  1.45472665E+01
  58   58   29     Pb   82  --   1.69401864E+02  7.43246275E+01  4.26235004E-01  1.45824011E+01
  59   59   28     Pb   82  --   1.64284574E+02  7.48040656E+01 -9.51904364E-01  1.45622452E+01
  60   60   30     Pb   82  --   1.54984548E+02  7.99906121E+01  3.63233906E+00  1.45472665E+01
------------------------------------------------------------------------------------------------
  Sum                            5.65514021E+03  1.15978737E+03  2.51763055E-11  4.24000000E+02
```

critic2 took 10.1 s, reading the grids included, with 16 threads (AMD EPYC).

The basins hold 424.000 of the cell's 424 valence electrons, and fill 838.01 of its 838.01 Å³. An atom's charge is the valence count that the calculation gives it, less the electrons N in its basin. Its radius is that of a sphere of the basin's volume.

| Site | Atoms | Fractional position | Valence | N | Charge (e) | Volume (Å³) | Radius (Å) |
| --- | --- | --- | --- | --- | --- | --- | --- |
| Sr1 | 2 | 0.495 0.995 0.247 | 10 | 8.339 | +1.661 | 16.13 | 1.57 |
| Sr2 | 2 | 0.997 0.007 0.756 | 10 | 8.338 | +1.662 | 16.19 | 1.57 |
| Cd | 2 | 0.691 0.704 0.560 | 12 | 10.633 | +1.367 | 16.49 | 1.58 |
| Si1 | 2 | 0.364 0.714 0.372 | 4 | 0.797 | +3.203 | 3.07 | 0.90 |
| Si2 | 2 | 0.020 0.713 0.367 | 4 | 0.796 | +3.204 | 3.03 | 0.90 |
| Si3 | 2 | 0.748 0.995 0.005 | 4 | 0.799 | +3.201 | 3.03 | 0.90 |
| Si4 | 2 | 0.138 0.282 0.149 | 4 | 0.798 | +3.202 | 3.05 | 0.90 |
| Si5 | 2 | 0.474 0.281 0.151 | 4 | 0.796 | +3.204 | 3.00 | 0.90 |
| Si6 | 2 | 0.245 0.983 0.512 | 4 | 0.799 | +3.201 | 3.00 | 0.89 |
| Pb1 | 2 | 0.826 0.342 0.298 | 16 | 14.562 | +1.438 | 24.34 | 1.80 |
| Pb2 | 2 | 0.667 0.650 0.216 | 16 | 14.582 | +1.418 | 25.10 | 1.82 |
| Pb3 | 2 | 0.821 0.348 0.940 | 16 | 14.547 | +1.453 | 22.97 | 1.76 |
| O1 | 2 | 0.175 0.632 0.369 | 6 | 7.649 | -1.649 | 16.98 | 1.59 |
| O2 | 2 | 0.999 0.364 0.126 | 6 | 7.501 | -1.501 | 15.97 | 1.56 |
| O3 | 2 | 0.502 0.629 0.392 | 6 | 7.468 | -1.468 | 16.77 | 1.59 |
| O4 | 2 | 0.767 0.086 0.162 | 6 | 7.555 | -1.555 | 15.11 | 1.53 |
| O5 | 2 | 0.849 0.625 0.387 | 6 | 7.487 | -1.487 | 15.40 | 1.54 |
| O6 | 2 | 0.323 0.364 0.143 | 6 | 7.653 | -1.653 | 17.40 | 1.61 |
| O7 | 2 | 0.887 0.744 0.712 | 6 | 7.521 | -1.521 | 15.42 | 1.54 |
| O8 | 2 | 0.645 0.370 0.133 | 6 | 7.508 | -1.508 | 15.43 | 1.54 |
| O9 | 2 | 0.878 0.880 0.973 | 6 | 7.655 | -1.655 | 14.94 | 1.53 |
| O10 | 2 | 0.067 0.871 0.493 | 6 | 7.650 | -1.650 | 14.71 | 1.52 |
| O11 | 2 | 0.234 0.914 0.092 | 6 | 7.550 | -1.550 | 15.35 | 1.54 |
| O12 | 2 | 0.489 0.254 0.289 | 6 | 7.527 | -1.527 | 15.47 | 1.55 |
| O13 | 2 | 0.606 0.256 0.765 | 6 | 7.535 | -1.535 | 15.33 | 1.54 |
| O14 | 2 | 0.002 0.741 0.229 | 6 | 7.538 | -1.538 | 15.59 | 1.55 |
| O15 | 2 | 0.734 0.907 0.337 | 6 | 7.553 | -1.553 | 15.15 | 1.53 |
| O16 | 2 | 0.428 0.121 0.028 | 6 | 7.652 | -1.652 | 15.01 | 1.53 |
| O17 | 2 | 0.377 0.872 0.497 | 6 | 7.653 | -1.653 | 14.72 | 1.52 |
| O18 | 2 | 0.741 0.950 0.603 | 6 | 7.557 | -1.557 | 14.86 | 1.53 |

For an error bar the charges were found again in r²SCAN with lighter settings: 500 eV, a 1×1×1 mesh, a grid of 100×120×128 points and no rVV10.

```
* Integrated atomic properties
# Integrable properties 1 to 4
# Id   cp   ncp   Name  Z   mult     Volume            Pop             Lap          electrons
  1    1    1      O    8   --   1.14563331E+02  9.60928887E+00 -5.53212821E+00  7.64603039E+00
  2    2    2      O    8   --   1.07803784E+02  9.54446278E+00 -3.13723679E-01  7.50200555E+00
  3    3    3      O    8   --   1.13205671E+02  9.47154055E+00 -6.15135827E-01  7.46991797E+00
  4    4    4      O    8   --   1.01779129E+02  9.51362866E+00  8.35736506E-01  7.55134267E+00
  5    5    5      O    8   --   1.03815895E+02  9.50355627E+00 -3.03660802E-01  7.48644120E+00
  6    6    6      O    8   --   1.17251437E+02  9.59596761E+00 -1.92387486E+00  7.64853241E+00
  7    7    7      O    8   --   1.03697710E+02  9.52304440E+00  2.93436211E+00  7.51141153E+00
  8    8    8      O    8   --   1.04082150E+02  9.46843422E+00 -1.00827428E+00  7.50777749E+00
  9    9    9      O    8   --   1.00641922E+02  9.63343944E+00 -3.71631911E-01  7.65073106E+00
  10   10   9      O    8   --   1.00641922E+02  9.63343944E+00 -3.71631911E-01  7.65073106E+00
  11   11   10     O    8   --   9.91805814E+01  9.63735325E+00  2.60911680E+00  7.64643208E+00
  12   12   11     O    8   --   1.03519049E+02  9.51900518E+00  2.50946238E+00  7.54775350E+00
  13   13   12     O    8   --   1.04024613E+02  9.52426069E+00  6.71425089E-01  7.51849206E+00
  14   14   13     O    8   --   1.03149420E+02  9.52331829E+00  1.69203716E+00  7.52715801E+00
  15   15   14     O    8   --   1.05043203E+02  9.54935766E+00  1.48724241E-01  7.53216168E+00
  16   16   15     O    8   --   1.02187284E+02  9.55023818E+00 -3.44217369E-01  7.55062811E+00
  17   17   11     O    8   --   1.03519049E+02  9.51900518E+00  2.50946238E+00  7.54775350E+00
  18   18   16     O    8   --   1.01058345E+02  9.61375893E+00 -8.86601877E-01  7.64775054E+00
  19   19   6      O    8   --   1.17251437E+02  9.59596761E+00 -1.92387486E+00  7.64853241E+00
  20   20   3      O    8   --   1.13205671E+02  9.47154055E+00 -6.15135827E-01  7.46991797E+00
  21   21   2      O    8   --   1.07803784E+02  9.54446278E+00 -3.13723679E-01  7.50200555E+00
  22   22   15     O    8   --   1.02187284E+02  9.55023818E+00 -3.44217369E-01  7.55062811E+00
  23   23   8      O    8   --   1.04082150E+02  9.46843422E+00 -1.00827428E+00  7.50777749E+00
  24   24   1      O    8   --   1.14563331E+02  9.60928887E+00 -5.53212821E+00  7.64603039E+00
  25   25   13     O    8   --   1.03149420E+02  9.52331829E+00  1.69203716E+00  7.52715801E+00
  26   26   5      O    8   --   1.03815895E+02  9.50355627E+00 -3.03660802E-01  7.48644120E+00
  27   27   17     O    8   --   9.92427812E+01  9.60526712E+00  8.07655640E-02  7.64948880E+00
  28   28   17     O    8   --   9.92427812E+01  9.60526712E+00  8.07655640E-02  7.64948880E+00
  29   29   16     O    8   --   1.01058345E+02  9.61375893E+00 -8.86601877E-01  7.64775054E+00
  30   30   18     O    8   --   1.00156645E+02  9.83764431E+00 -6.01236971E-01  7.55464256E+00
  31   31   14     O    8   --   1.05043203E+02  9.54935766E+00  1.48724241E-01  7.53216168E+00
  32   32   7      O    8   --   1.03697710E+02  9.52304440E+00  2.93436211E+00  7.51141153E+00
  33   33   12     O    8   --   1.04024613E+02  9.52426069E+00  6.71425089E-01  7.51849206E+00
  34   34   4      O    8   --   1.01779129E+02  9.51362866E+00  8.35736506E-01  7.55134267E+00
  35   35   18     O    8   --   1.00156645E+02  9.83764431E+00 -6.01236971E-01  7.55464256E+00
  36   36   10     O    8   --   9.91805814E+01  9.63735325E+00  2.60911680E+00  7.64643208E+00
  37   37   19     Si   14  --   2.09177959E+01  1.02642366E+01 -5.15277806E-01  8.06406890E-01
  38   38   20     Si   14  --   2.06407099E+01  1.09600068E+01 -2.50714719E+00  8.05443306E-01
  39   39   21     Si   14  --   2.08121138E+01  1.04265609E+01  9.08456521E-01  8.11522826E-01
  40   40   21     Si   14  --   2.08121138E+01  1.04265609E+01  9.08456521E-01  8.11522826E-01
  41   41   22     Si   14  --   2.08028535E+01  1.15499559E+01 -4.20710641E+00  8.07682316E-01
  42   42   23     Si   14  --   2.05227626E+01  1.02449227E+01 -4.32124665E-01  8.06348947E-01
  43   43   22     Si   14  --   2.08028535E+01  1.15499559E+01 -4.20710641E+00  8.07682316E-01
  44   44   23     Si   14  --   2.05227626E+01  1.02449227E+01 -4.32124665E-01  8.06348947E-01
  45   45   24     Si   14  --   2.05998442E+01  1.02737131E+01  9.67308499E-02  8.12109960E-01
  46   46   24     Si   14  --   2.05998442E+01  1.02737131E+01  9.67308499E-02  8.12109960E-01
  47   47   19     Si   14  --   2.09177959E+01  1.02642366E+01 -5.15277806E-01  8.06406890E-01
  48   48   20     Si   14  --   2.06407099E+01  1.09600068E+01 -2.50714719E+00  8.05443306E-01
  49   49   25     Sr   38  --   1.08919881E+02  3.45751630E+01 -8.37911964E-01  8.33772634E+00
  50   50   25     Sr   38  --   1.08919881E+02  3.45751630E+01 -8.37911964E-01  8.33772634E+00
  51   51   26     Sr   38  --   1.09336058E+02  3.51663695E+01  3.57865167E+00  8.33693906E+00
  52   52   26     Sr   38  --   1.09336058E+02  3.51663695E+01  3.57865167E+00  8.33693906E+00
  53   53   27     Cd   48  --   1.11363012E+02  4.48838053E+01  5.23330323E-01  1.06319579E+01
  54   54   27     Cd   48  --   1.11363012E+02  4.48838053E+01  5.23330323E-01  1.06319579E+01
  55   55   28     Pb   82  --   1.64464732E+02  7.64999293E+01 -7.98297029E-01  1.45647158E+01
  56   56   29     Pb   82  --   1.69632234E+02  7.54201123E+01  4.56485602E+00  1.45845186E+01
  57   57   30     Pb   82  --   1.55155158E+02  7.55224265E+01  4.46956142E-02  1.45459313E+01
  58   58   29     Pb   82  --   1.69632234E+02  7.54201123E+01  4.56485602E+00  1.45845186E+01
  59   59   28     Pb   82  --   1.64464732E+02  7.64999293E+01 -7.98297029E-01  1.45647158E+01
  60   60   30     Pb   82  --   1.55155158E+02  7.55224265E+01  4.46956145E-02  1.45459313E+01
------------------------------------------------------------------------------------------------
  Sum                            5.65514021E+03  1.15602154E+03  4.01487871E-12  4.24000002E+02
```

critic2 took 7.1 s, reading the grids included, with 16 threads (AMD EPYC).

Then they were found with those settings in the hybrid HSE06.

```
       N       E                     dE             d eps       ncg     rms          rms(c)
DAV:   1    -0.537488128676E+03   -0.53749E+03   -0.17642E+01   656   0.330E+01    0.720E+00
DAV:   2    -0.537392505534E+03    0.95623E-01   -0.92340E-01   832   0.595E+00    0.971E+00
DAV:   3    -0.537245844833E+03    0.14666E+00   -0.20315E-01   816   0.409E+00    0.847E+00
DAV:   4    -0.537195856543E+03    0.49988E-01   -0.92403E-02   880   0.242E+00    0.691E+00
DAV:   5    -0.537178303233E+03    0.17553E-01   -0.26320E-02   576   0.133E+00    0.528E+00
DAV:   6    -0.537171626112E+03    0.66771E-02   -0.11400E-02   576   0.750E-01    0.411E+00
DAV:   7    -0.537168991077E+03    0.26350E-02   -0.35088E-03   400   0.445E-01    0.313E+00
DAV:   8    -0.537167891423E+03    0.10997E-02   -0.17225E-03   368   0.285E-01    0.239E+00
DAV:   9    -0.537167446986E+03    0.44444E-03   -0.10566E-03   288   0.230E-01    0.181E+00
DAV:  10    -0.537167254535E+03    0.19245E-03   -0.69091E-04   288   0.181E-01    0.137E+00
DAV:  11    -0.537167198588E+03    0.55946E-04   -0.62528E-04   288   0.142E-01    0.105E+00
DAV:  12    -0.537167194440E+03    0.41484E-05   -0.43643E-04   288   0.133E-01    0.798E-01
DAV:  13    -0.537167202817E+03   -0.83765E-05   -0.33386E-04   288   0.125E-01    0.608E-01
DAV:  14    -0.537167219960E+03   -0.17144E-04   -0.26072E-04   288   0.952E-02
   1 F= -.53716722E+03 E0= -.53716722E+03  d E =-.362228-133
```

```
* Integrated atomic properties
# Integrable properties 1 to 4
# Id   cp   ncp   Name  Z   mult     Volume            Pop             Lap          electrons
  1    1    1      O    8   --   1.14793423E+02  9.60465915E+00 -4.52091457E+00  7.64190388E+00
  2    2    2      O    8   --   1.08484876E+02  9.55567505E+00 -2.10921442E-01  7.51296045E+00
  3    3    3      O    8   --   1.13846797E+02  9.47882691E+00 -6.43237805E-01  7.47726119E+00
  4    4    4      O    8   --   1.01998817E+02  9.51742996E+00  7.81839955E-01  7.55459582E+00
  5    5    5      O    8   --   1.04460111E+02  9.51375422E+00 -5.11389647E-01  7.49638619E+00
  6    6    6      O    8   --   1.17382206E+02  9.59098362E+00 -2.13955239E+00  7.64405122E+00
  7    7    7      O    8   --   1.04011423E+02  9.52802604E+00  2.72484585E+00  7.51616072E+00
  8    8    8      O    8   --   1.04889605E+02  9.48138766E+00 -1.03774904E+00  7.52041506E+00
  9    9    9      O    8   --   1.00587409E+02  9.62796847E+00 -4.42871719E-01  7.64512480E+00
  10   10   9      O    8   --   1.00587419E+02  9.62796867E+00 -4.42866918E-01  7.64512494E+00
  11   11   10     O    8   --   9.91434077E+01  9.63155688E+00  2.48123280E+00  7.64061703E+00
  12   12   11     O    8   --   1.03761172E+02  9.52305659E+00  2.55738184E+00  7.55122347E+00
  13   13   12     O    8   --   1.04341177E+02  9.52865858E+00  7.51601551E-01  7.52268198E+00
  14   14   13     O    8   --   1.03746792E+02  9.53172419E+00  1.57537658E+00  7.53530038E+00
  15   15   14     O    8   --   1.05586865E+02  9.55741376E+00  3.41536811E-02  7.53991390E+00
  16   16   15     O    8   --   1.02442122E+02  9.55424515E+00 -3.60067582E-01  7.55416600E+00
  17   17   11     O    8   --   1.03761174E+02  9.52305675E+00  2.55738381E+00  7.55122356E+00
  18   18   16     O    8   --   1.01013722E+02  9.60810889E+00 -8.50248469E-01  7.64198879E+00
  19   19   6      O    8   --   1.17382211E+02  9.59098375E+00 -2.13955373E+00  7.64405117E+00
  20   20   3      O    8   --   1.13846777E+02  9.47882655E+00 -6.43237284E-01  7.47726088E+00
  21   21   2      O    8   --   1.08484861E+02  9.55567504E+00 -2.10934899E-01  7.51296010E+00
  22   22   15     O    8   --   1.02442109E+02  9.55424519E+00 -3.60073429E-01  7.55416608E+00
  23   23   8      O    8   --   1.04889621E+02  9.48138777E+00 -1.03775654E+00  7.52041523E+00
  24   24   1      O    8   --   1.14793405E+02  9.60465919E+00 -4.52095310E+00  7.64190388E+00
  25   25   13     O    8   --   1.03746795E+02  9.53172380E+00  1.57537439E+00  7.53530004E+00
  26   26   5      O    8   --   1.04460102E+02  9.51375402E+00 -5.11388558E-01  7.49638596E+00
  27   27   17     O    8   --   9.92032001E+01  9.59964291E+00  1.01084156E-01  7.64387346E+00
  28   28   17     O    8   --   9.92032172E+01  9.59964315E+00  1.01088635E-01  7.64387388E+00
  29   29   16     O    8   --   1.01013719E+02  9.60810898E+00 -8.50248332E-01  7.64198886E+00
  30   30   18     O    8   --   1.00201633E+02  9.83746032E+00 -5.95639448E-01  7.55414088E+00
  31   31   14     O    8   --   1.05586856E+02  9.55741347E+00  3.41510814E-02  7.53991373E+00
  32   32   7      O    8   --   1.04011431E+02  9.52802574E+00  2.72484307E+00  7.51616079E+00
  33   33   12     O    8   --   1.04341144E+02  9.52865836E+00  7.51600619E-01  7.52268157E+00
  34   34   4      O    8   --   1.01998805E+02  9.51742947E+00  7.81842174E-01  7.55459550E+00
  35   35   18     O    8   --   1.00201625E+02  9.83746051E+00 -5.95640120E-01  7.55414105E+00
  36   36   10     O    8   --   9.91434164E+01  9.63155699E+00  2.48122822E+00  7.64061724E+00
  37   37   19     Si   14  --   2.11490525E+01  1.02807042E+01 -5.12884008E-01  8.22634160E-01
  38   38   20     Si   14  --   2.08706290E+01  1.09765216E+01 -2.49014331E+00  8.21693465E-01
  39   39   21     Si   14  --   2.10426203E+01  1.04428621E+01  9.03876990E-01  8.27548133E-01
  40   40   21     Si   14  --   2.10426270E+01  1.04428627E+01  9.03877973E-01  8.27548401E-01
  41   41   22     Si   14  --   2.10351392E+01  1.15665277E+01 -4.21067067E+00  8.23951140E-01
  42   42   23     Si   14  --   2.07535764E+01  1.02614496E+01 -4.19471146E-01  8.22588344E-01
  43   43   22     Si   14  --   2.10351450E+01  1.15665280E+01 -4.21067086E+00  8.23951365E-01
  44   44   23     Si   14  --   2.07535795E+01  1.02614497E+01 -4.19471051E-01  8.22588409E-01
  45   45   24     Si   14  --   2.08279742E+01  1.02899522E+01  8.93534605E-02  8.28079742E-01
  46   46   24     Si   14  --   2.08279710E+01  1.02899516E+01  8.93537274E-02  8.28079600E-01
  47   47   19     Si   14  --   2.11490516E+01  1.02807040E+01 -5.12885273E-01  8.22633942E-01
  48   48   20     Si   14  --   2.08706273E+01  1.09765218E+01 -2.49014301E+00  8.21693510E-01
  49   49   25     Sr   38  --   1.08778767E+02  3.45664765E+01 -8.11095987E-01  8.32897124E+00
  50   50   25     Sr   38  --   1.08778774E+02  3.45664743E+01 -8.11096280E-01  8.32897134E+00
  51   51   26     Sr   38  --   1.09193700E+02  3.51576629E+01  3.57262992E+00  8.32813956E+00
  52   52   26     Sr   38  --   1.09193698E+02  3.51576606E+01  3.57262991E+00  8.32813988E+00
  53   53   27     Cd   48  --   1.10313215E+02  4.48680697E+01  5.11162743E-01  1.06170412E+01
  54   54   27     Cd   48  --   1.10313216E+02  4.48680692E+01  5.11166586E-01  1.06170412E+01
  55   55   28     Pb   82  --   1.62633818E+02  7.64614072E+01 -1.26460426E+00  1.45275291E+01
  56   56   29     Pb   82  --   1.67836022E+02  7.53819561E+01  5.26514304E+00  1.45478132E+01
  57   57   30     Pb   82  --   1.53240856E+02  7.54870836E+01 -3.28159572E-01  1.45112461E+01
  58   58   29     Pb   82  --   1.67836061E+02  7.53819573E+01  5.26513959E+00  1.45478137E+01
  59   59   28     Pb   82  --   1.62633836E+02  7.64614091E+01 -1.26465045E+00  1.45275293E+01
  60   60   30     Pb   82  --   1.53240809E+02  7.54870855E+01 -3.28171472E-01  1.45112460E+01
------------------------------------------------------------------------------------------------
  Sum                            5.65514021E+03  1.15602250E+03  1.04357634E-11  4.24000002E+02
```

The error bar is the root of the sum of the squares of the two changes in each element's mean. It covers the settings and the choice between these two functionals, and not the choice of how to divide space.

| Element | First run (e) | Lighter settings (e) | HSE06 (e) | ± |
| --- | --- | --- | --- | --- |
| Sr | +1.662 | +1.663 | +1.671 | 0.009 |
| Cd | +1.367 | +1.368 | +1.383 | 0.015 |
| Si | +3.202 | +3.192 | +3.176 | 0.019 |
| Pb | +1.436 | +1.435 | +1.471 | 0.036 |
| O | -1.567 | -1.564 | -1.566 | 0.004 |

Hirshfeld's rule divides space otherwise. It shares the density at each point among the atoms in proportion to their free, neutral densities, and usually gives smaller charges. Here it was applied to the smooth valence density of the first run.

```
* Integrated atomic properties
# Integrable properties 1 to 4
# Id   cp   ncp   Name  Z   mult     Volume            Pop             Lap          electrons
  1    1    1      O    8   --   6.16287995E+01  8.31587998E+00 -2.98954162E+00  6.25904898E+00
  2    2    2      O    8   --   5.99032878E+01  8.35439402E+00 -2.65576169E+00  6.33707996E+00
  3    3    3      O    8   --   6.28578267E+01  8.32874420E+00 -2.53546379E+00  6.32702915E+00
  4    4    4      O    8   --   5.63613253E+01  8.37456221E+00 -2.83874697E+00  6.33453153E+00
  5    5    5      O    8   --   5.76413852E+01  8.40087008E+00 -2.67500943E+00  6.32246739E+00
  6    6    6      O    8   --   6.23606780E+01  8.26856847E+00 -2.96402390E+00  6.26154111E+00
  7    7    7      O    8   --   5.78795407E+01  8.36940709E+00 -2.68304838E+00  6.34150735E+00
  8    8    8      O    8   --   5.73372635E+01  8.33280142E+00 -2.72567184E+00  6.33323675E+00
  9    9    9      O    8   --   5.32089993E+01  8.23712776E+00 -3.20331025E+00  6.23091519E+00
  10   10   9      O    8   --   5.32089993E+01  8.23712776E+00 -3.20331025E+00  6.23091519E+00
  11   11   10     O    8   --   5.34711342E+01  8.23328949E+00 -3.17564399E+00  6.23064384E+00
  12   12   11     O    8   --   5.72881529E+01  8.38604292E+00 -2.82142034E+00  6.33317442E+00
  13   13   12     O    8   --   5.82021708E+01  8.33041113E+00 -2.65617901E+00  6.34535959E+00
  14   14   13     O    8   --   5.72102090E+01  8.33667355E+00 -2.76933601E+00  6.34776005E+00
  15   15   14     O    8   --   5.79565971E+01  8.34645748E+00 -2.75261020E+00  6.34827896E+00
  16   16   15     O    8   --   5.64836326E+01  8.36819621E+00 -2.82804071E+00  6.33560122E+00
  17   17   11     O    8   --   5.72881529E+01  8.38604292E+00 -2.82142034E+00  6.33317442E+00
  18   18   16     O    8   --   5.35141467E+01  8.24253840E+00 -3.19645245E+00  6.22988331E+00
  19   19   6      O    8   --   6.23606780E+01  8.26856847E+00 -2.96402390E+00  6.26154111E+00
  20   20   3      O    8   --   6.28578267E+01  8.32874420E+00 -2.53546379E+00  6.32702915E+00
  21   21   2      O    8   --   5.99032878E+01  8.35439402E+00 -2.65576169E+00  6.33707996E+00
  22   22   15     O    8   --   5.64836326E+01  8.36819621E+00 -2.82804071E+00  6.33560122E+00
  23   23   8      O    8   --   5.73372635E+01  8.33280142E+00 -2.72567184E+00  6.33323675E+00
  24   24   1      O    8   --   6.16287995E+01  8.31587998E+00 -2.98954162E+00  6.25904898E+00
  25   25   13     O    8   --   5.72102090E+01  8.33667355E+00 -2.76933601E+00  6.34776005E+00
  26   26   5      O    8   --   5.76413852E+01  8.40087008E+00 -2.67500943E+00  6.32246739E+00
  27   27   17     O    8   --   5.33485130E+01  8.23656825E+00 -3.18013324E+00  6.23258967E+00
  28   28   17     O    8   --   5.33485130E+01  8.23656825E+00 -3.18013324E+00  6.23258967E+00
  29   29   16     O    8   --   5.35141467E+01  8.24253840E+00 -3.19645245E+00  6.22988331E+00
  30   30   18     O    8   --   5.58981201E+01  8.34060335E+00 -2.77409882E+00  6.33582054E+00
  31   31   14     O    8   --   5.79565971E+01  8.34645748E+00 -2.75261020E+00  6.34827896E+00
  32   32   7      O    8   --   5.78795407E+01  8.36940709E+00 -2.68304838E+00  6.34150735E+00
  33   33   12     O    8   --   5.82021708E+01  8.33041113E+00 -2.65617901E+00  6.34535959E+00
  34   34   4      O    8   --   5.63613253E+01  8.37456221E+00 -2.83874697E+00  6.33453153E+00
  35   35   18     O    8   --   5.58981201E+01  8.34060335E+00 -2.77409882E+00  6.33582054E+00
  36   36   10     O    8   --   5.34711342E+01  8.23328949E+00 -3.17564399E+00  6.23064384E+00
  37   37   19     Si   14  --   1.11838854E+02  1.32620398E+01  5.61600694E+00  3.60951977E+00
  38   38   20     Si   14  --   1.08675650E+02  1.33537145E+01  5.60728396E+00  3.61287218E+00
  39   39   21     Si   14  --   1.02340371E+02  1.34356678E+01  5.47516347E+00  3.59961199E+00
  40   40   21     Si   14  --   1.02340371E+02  1.34356678E+01  5.47516347E+00  3.59961199E+00
  41   41   22     Si   14  --   1.11973695E+02  1.33669620E+01  5.61663945E+00  3.61944854E+00
  42   42   23     Si   14  --   1.11301672E+02  1.32949938E+01  5.59698551E+00  3.62317689E+00
  43   43   22     Si   14  --   1.11973695E+02  1.33669620E+01  5.61663945E+00  3.61944854E+00
  44   44   23     Si   14  --   1.11301672E+02  1.32949938E+01  5.59698551E+00  3.62317689E+00
  45   45   24     Si   14  --   1.01115786E+02  1.33124458E+01  5.47450952E+00  3.60720937E+00
  46   46   24     Si   14  --   1.01115786E+02  1.33124458E+01  5.47450952E+00  3.60720937E+00
  47   47   19     Si   14  --   1.11838854E+02  1.32620398E+01  5.61600694E+00  3.60951977E+00
  48   48   20     Si   14  --   1.08675650E+02  1.33537145E+01  5.60728396E+00  3.61287218E+00
  49   49   25     Sr   38  --   1.82445021E+02  3.61539259E+01  4.32647234E+00  9.62136686E+00
  50   50   25     Sr   38  --   1.82445021E+02  3.61539259E+01  4.32647234E+00  9.62136686E+00
  51   51   26     Sr   38  --   1.82564973E+02  3.67227828E+01  4.32115254E+00  9.61869077E+00
  52   52   26     Sr   38  --   1.82564973E+02  3.67227828E+01  4.32115254E+00  9.61869077E+00
  53   53   27     Cd   48  --   1.54808058E+02  4.55894472E+01  1.87388422E+00  1.14158900E+01
  54   54   27     Cd   48  --   1.54808058E+02  4.55894472E+01  1.87388422E+00  1.14158900E+01
  55   55   28     Pb   82  --   2.10668256E+02  7.56192009E+01  2.47975746E+00  1.53816970E+01
  56   56   29     Pb   82  --   2.11382944E+02  7.51319408E+01  2.43128463E+00  1.53938944E+01
  57   57   30     Pb   82  --   2.05903041E+02  8.08474281E+01  2.60535260E+00  1.54101534E+01
  58   58   29     Pb   82  --   2.11382944E+02  7.51319408E+01  2.43128463E+00  1.53938944E+01
  59   59   28     Pb   82  --   2.10668256E+02  7.56192009E+01  2.47975746E+00  1.53816970E+01
  60   60   30     Pb   82  --   2.05903041E+02  8.08474281E+01  2.60535260E+00  1.54101534E+01
------------------------------------------------------------------------------------------------
  Sum                            5.65514021E+03  1.15978737E+03  1.00810915E-10  4.24000000E+02
```

critic2 took 19.8 s, reading the grids included, with 16 threads (AMD EPYC).

| Element | Valence | Mean N | Hirshfeld charge (e) | Bader charge (e) |
| --- | --- | --- | --- | --- |
| Sr | 10 | 9.620 | +0.380 | +1.662 |
| Cd | 12 | 11.416 | +0.584 | +1.367 |
| Si | 4 | 3.612 | +0.388 | +3.202 |
| Pb | 16 | 15.395 | +0.605 | +1.436 |
| O | 6 | 6.305 | -0.305 | -1.567 |

The nominal charges are oxidation states that were assumed with the composition, and not calculated, so they need not be this structure's. Against them the mean Bader charges are Sr +1.66 for +2 (83%), Cd +1.37 for +2 (68%), Si +3.20 for +4 (80%), Pb +1.44 for +2 (72%) and O -1.57 for -2 (78%).

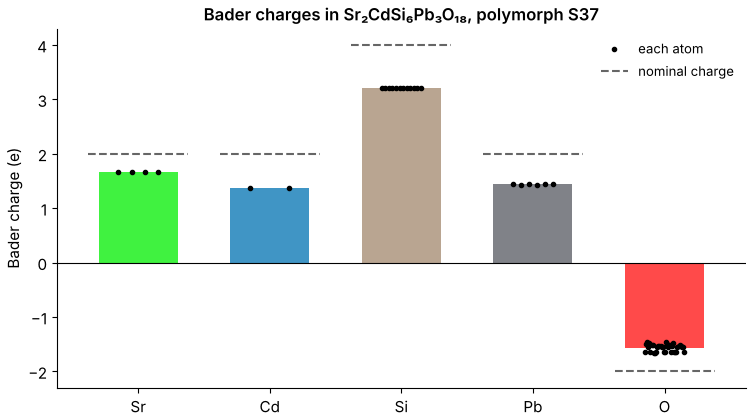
The Bader charge of each atom (dots) and each element's mean (bars), with the assumed nominal charges (dashed).

Neighbours are pairs with no third atom in the sphere that they span, and within 1.2 times either atom's nearest distance, with each distance scaled by the two covalent radii. A contact with under a fifth of the density of the densest one between the same elements is left out, as is one whose line dips twice. Along each pair's straight line the density of all electrons was interpolated, and its least value found. That lies close to the bond critical point of an unbent bond. It is low where closed shells touch, and higher where electrons are shared. Its place divides the distance into two radii.

| Pair | Distance (Å) | In the cell | Least density (e/Å³) | First radius (Å) | Second radius (Å) |
| --- | --- | --- | --- | --- | --- |
| Si6–O18 | 1.596 | 2 | 1.173 | 0.67 | 0.93 |
| Si6–O15 | 1.601 | 2 | 1.152 | 0.67 | 0.93 |
| Si3–O4 | 1.603 | 2 | 1.150 | 0.67 | 0.93 |
| Si4–O2 | 1.603 | 2 | 1.156 | 0.67 | 0.93 |
| Si5–O12 | 1.607 | 2 | 1.142 | 0.67 | 0.93 |
| Si5–O8 | 1.607 | 2 | 1.140 | 0.67 | 0.93 |
| Si3–O11 | 1.610 | 2 | 1.130 | 0.68 | 0.93 |
| Si1–O3 | 1.611 | 2 | 1.134 | 0.68 | 0.93 |
| Si2–O14 | 1.614 | 2 | 1.121 | 0.68 | 0.94 |
| Si2–O5 | 1.617 | 2 | 1.114 | 0.68 | 0.94 |
| Si4–O7 | 1.617 | 2 | 1.115 | 0.68 | 0.94 |
| Si1–O13 | 1.620 | 2 | 1.105 | 0.68 | 0.94 |
| Si4–O6 | 1.652 | 2 | 0.999 | 0.68 | 0.97 |
| Si5–O6 | 1.654 | 2 | 0.994 | 0.68 | 0.98 |
| Si1–O1 | 1.657 | 2 | 0.982 | 0.68 | 0.98 |
| Si2–O1 | 1.659 | 2 | 0.979 | 0.68 | 0.98 |
| Si2–O10 | 1.662 | 2 | 0.969 | 0.68 | 0.98 |
| Si1–O17 | 1.666 | 2 | 0.959 | 0.68 | 0.98 |
| Si5–O16 | 1.668 | 2 | 0.951 | 0.68 | 0.98 |
| Si4–O9 | 1.672 | 2 | 0.939 | 0.69 | 0.99 |
| Si3–O9 | 1.674 | 2 | 0.936 | 0.69 | 0.99 |
| Si6–O17 | 1.674 | 2 | 0.940 | 0.69 | 0.99 |
| Si6–O10 | 1.674 | 2 | 0.938 | 0.69 | 0.99 |
| Si3–O16 | 1.675 | 2 | 0.935 | 0.69 | 0.99 |
| Cd–O12 | 2.207 | 2 | 0.455 | 1.15 | 1.06 |
| Cd–O7 | 2.211 | 2 | 0.453 | 1.15 | 1.06 |
| Cd–O3 | 2.226 | 2 | 0.435 | 1.16 | 1.07 |
| Cd–O5 | 2.282 | 2 | 0.383 | 1.19 | 1.10 |
| Cd–O18 | 2.311 | 2 | 0.357 | 1.20 | 1.11 |
| Pb3–O14 | 2.376 | 2 | 0.383 | 1.26 | 1.12 |
| Pb2–O3 | 2.400 | 2 | 0.376 | 1.27 | 1.13 |
| Pb2–O15 | 2.405 | 2 | 0.354 | 1.27 | 1.13 |
| Pb1–O2 | 2.409 | 2 | 0.365 | 1.28 | 1.13 |
| Pb3–O13 | 2.421 | 2 | 0.349 | 1.28 | 1.14 |
| Pb1–O4 | 2.422 | 2 | 0.341 | 1.28 | 1.14 |
| Pb3–O2 | 2.442 | 2 | 0.328 | 1.29 | 1.15 |
| Pb1–O8 | 2.454 | 2 | 0.329 | 1.30 | 1.15 |
| Pb3–O11 | 2.498 | 2 | 0.287 | 1.32 | 1.17 |
| Pb2–O5 | 2.501 | 2 | 0.299 | 1.33 | 1.18 |
| Pb3–O8 | 2.531 | 2 | 0.273 | 1.34 | 1.19 |
| Pb2–O8 | 2.608 | 2 | 0.239 | 1.38 | 1.23 |
| Pb2–O13 | 2.611 | 2 | 0.239 | 1.38 | 1.23 |
| Pb1–O5 | 2.631 | 2 | 0.226 | 1.39 | 1.24 |
| Pb1–O7 | 2.696 | 2 | 0.202 | 1.43 | 1.27 |
| Pb2–O14 | 2.809 | 2 | 0.162 | 1.49 | 1.32 |
| Pb1–O12 | 2.821 | 2 | 0.159 | 1.50 | 1.33 |
| Sr1–O13 | 2.480 | 2 | 0.253 | 1.29 | 1.19 |
| Sr2–O14 | 2.480 | 2 | 0.253 | 1.29 | 1.19 |
| Sr1–O12 | 2.489 | 2 | 0.252 | 1.29 | 1.19 |
| Sr2–O7 | 2.520 | 2 | 0.235 | 1.31 | 1.21 |
| Sr2–O18 | 2.565 | 2 | 0.209 | 1.33 | 1.23 |
| Sr1–O18 | 2.576 | 2 | 0.203 | 1.34 | 1.24 |
| Sr1–O11 | 2.582 | 2 | 0.203 | 1.34 | 1.24 |
| Sr2–O11 | 2.590 | 2 | 0.200 | 1.35 | 1.24 |
| Sr1–O4 | 2.612 | 2 | 0.191 | 1.36 | 1.25 |
| Sr2–O4 | 2.613 | 2 | 0.191 | 1.36 | 1.25 |
| Sr2–O15 | 2.623 | 2 | 0.186 | 1.36 | 1.26 |
| Sr1–O15 | 2.641 | 2 | 0.180 | 1.37 | 1.27 |
| Sr1–O17 | 2.725 | 2 | 0.137 | 1.42 | 1.31 |
| Sr2–O10 | 2.787 | 2 | 0.119 | 1.45 | 1.34 |
| Sr2–O9 | 2.851 | 2 | 0.105 | 1.48 | 1.37 |
| Sr1–O16 | 2.884 | 2 | 0.097 | 1.50 | 1.38 |
| Pb3–Pb3 | 3.751 | 1 | 0.056 | 1.88 | 1.88 |

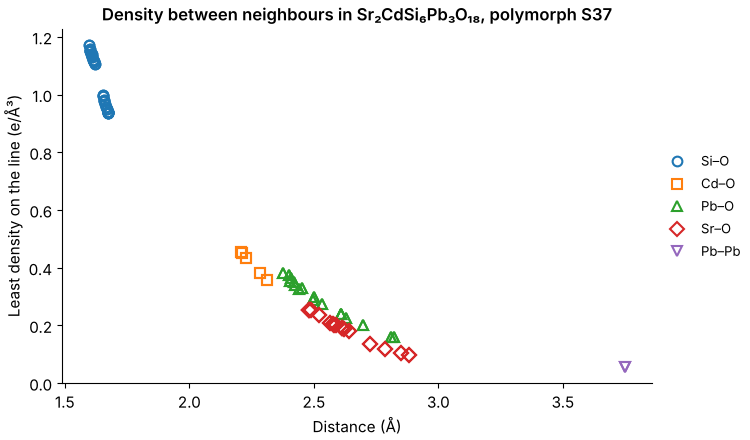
The least electron density on the straight line between each pair of neighbours, against their distance.

This is the density in e/Å³ along the densest contact of each pair of elements, against the share of the way from the first atom to the second.

| Share | Si–O, 1.60 Å | Cd–O, 2.21 Å | Pb–O, 2.38 Å | Sr–O, 2.48 Å | Pb–Pb, 3.75 Å |
| --- | --- | --- | --- | --- | --- |
| 0.15 | 36.9 | 24.8 | 37.4 | 17.5 | 9.38 |
| 0.20 | 15.5 | 16.1 | 16.2 | 5.13 | 2.84 |
| 0.25 | 6.24 | 8.84 | 7.75 | 2.97 | 1 |
| 0.30 | 2.7 | 4.27 | 3.59 | 1.85 | 0.428 |
| 0.35 | 1.5 | 2.04 | 1.73 | 1.07 | 0.205 |
| 0.40 | 1.19 | 1.04 | 0.911 | 0.605 | 0.109 |
| 0.45 | 1.22 | 0.612 | 0.548 | 0.359 | 0.0672 |
| 0.50 | 1.41 | 0.466 | 0.404 | 0.262 | 0.0555 |
| 0.55 | 1.72 | 0.477 | 0.391 | 0.269 | 0.0672 |
| 0.60 | 2.17 | 0.616 | 0.486 | 0.367 | 0.109 |
| 0.65 | 2.79 | 0.919 | 0.717 | 0.582 | 0.205 |
| 0.70 | 3.64 | 1.47 | 1.17 | 1 | 0.428 |
| 0.75 | 4.72 | 2.39 | 1.99 | 1.78 | 1 |
| 0.80 | 6.01 | 3.85 | 3.37 | 3.14 | 2.84 |
| 0.85 | 8.31 | 5.83 | 5.39 | 5.24 | 9.38 |

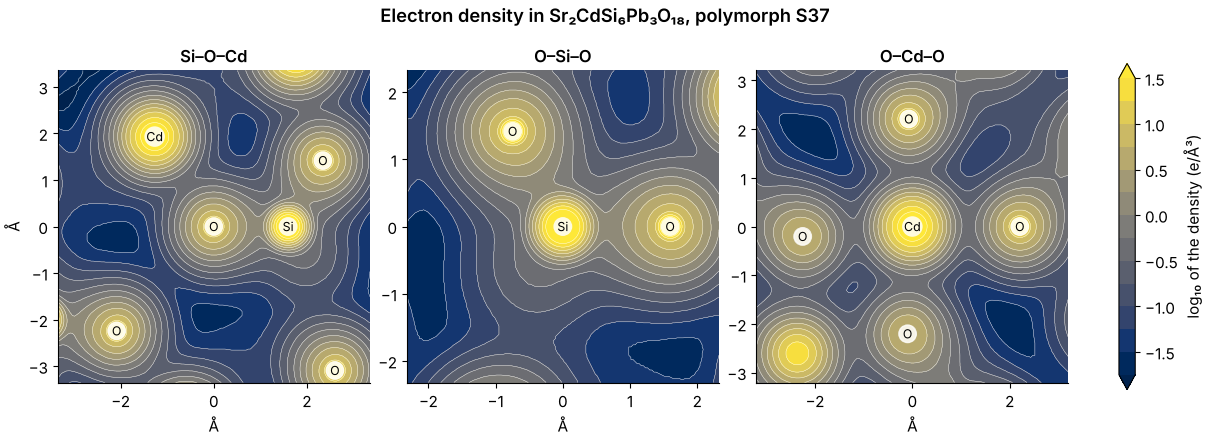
The density of all electrons in planes through Si–O–Cd, O–Si–O and O–Cd–O, with contours a quarter of a decade apart. Atoms within 0.35 Å of a plane are labelled.

The electron localisation function, ELF, is near 1 where electrons pair, 0.5 in a uniform gas, and near 0 between closed shells. It was found from the smooth valence orbitals on a grid of 54×60×64 points, so it is only qualitative near a nucleus, and means nothing inside the cores. These are its values along the same lines.

| Share | Si–O | Cd–O | Pb–O | Sr–O | Pb–Pb |
| --- | --- | --- | --- | --- | --- |
| 0.25 | 0.37 | 0.06 | 0.15 | 0.88 | 0.47 |
| 0.30 | 0.55 | 0.13 | 0.20 | 0.88 | 0.48 |
| 0.35 | 0.69 | 0.20 | 0.32 | 0.83 | 0.43 |
| 0.40 | 0.78 | 0.21 | 0.36 | 0.56 | 0.29 |
| 0.45 | 0.82 | 0.16 | 0.27 | 0.23 | 0.10 |
| 0.50 | 0.84 | 0.13 | 0.16 | 0.09 | 0.05 |
| 0.55 | 0.85 | 0.22 | 0.19 | 0.12 | 0.10 |
| 0.60 | 0.85 | 0.48 | 0.39 | 0.38 | 0.29 |
| 0.65 | 0.84 | 0.73 | 0.66 | 0.68 | 0.43 |
| 0.70 | 0.80 | 0.83 | 0.81 | 0.83 | 0.48 |
| 0.75 | 0.72 | 0.84 | 0.84 | 0.87 | 0.47 |

| Pair | Mean ELF where the density is least |
| --- | --- |
| Si–O | 0.80 |
| Cd–O | 0.13 |
| Pb–O | 0.13 |
| Sr–O | 0.06 |
| Pb–Pb | 0.05 |

Only the outer shell of Si counts in this ELF, which raises it beside that element even where a bond is ionic. A high value there doesn't show covalent bonding.

Its maxima above 0.6 that lie over 0.45 Å from every nucleus mark bonding pairs, lone pairs, or the closed outer shell of an anion or a cation. One this close to a heavy atom can lie inside its core. In a void with almost no density the function is unreliable. Those over 0.5 Å beyond the nearest atom's covalent radius aren't listed. This is the highest beside each site.

| Nearest site | ELF | Fractional position | Distance (Å) | Next nearest | Its distance (Å) |
| --- | --- | --- | --- | --- | --- |
| Sr2 | 0.90 | 0.056 0.067 0.797 | 0.71 | O14 | 2.18 |
| Sr1 | 0.89 | 0.481 0.067 0.797 | 0.69 | O13 | 2.15 |
| O1 | 0.88 | 0.833 0.433 0.656 | 0.61 | Si1 | 1.97 |
| O6 | 0.88 | 0.667 0.567 0.828 | 0.64 | Si4 | 1.99 |
| O9 | 0.88 | 0.056 0.100 0.000 | 0.60 | Si4 | 1.96 |
| O17 | 0.88 | 0.556 0.100 0.484 | 0.59 | Si1 | 1.96 |
| O10 | 0.88 | 0.981 0.100 0.469 | 0.62 | Si6 | 1.99 |
| O16 | 0.88 | 0.481 0.083 0.016 | 0.62 | Si3 | 1.94 |
| O3 | 0.87 | 0.500 0.567 0.375 | 0.58 | Si1 | 2.03 |
| O2 | 0.87 | 0.981 0.567 0.859 | 0.65 | Si4 | 1.99 |
| O11 | 0.87 | 0.722 0.067 0.859 | 0.59 | Si3 | 1.97 |
| O13 | 0.87 | 0.574 0.200 0.766 | 0.59 | Sr1 | 1.90 |
| O12 | 0.86 | 0.500 0.200 0.297 | 0.60 | Sr1 | 1.93 |
| O7 | 0.86 | 0.074 0.200 0.281 | 0.58 | Si4 | 1.92 |
| O18 | 0.86 | 0.778 0.967 0.656 | 0.61 | Sr2 | 2.03 |
| O14 | 0.86 | 0.037 0.217 0.781 | 0.62 | Sr2 | 1.99 |
| O4 | 0.86 | 0.796 0.067 0.203 | 0.60 | Si3 | 2.00 |
| O15 | 0.86 | 0.222 0.083 0.703 | 0.59 | Si6 | 1.97 |
| O5 | 0.86 | 0.167 0.433 0.609 | 0.59 | Si2 | 2.05 |
| O8 | 0.86 | 0.685 0.383 0.094 | 0.59 | Pb3 | 1.98 |

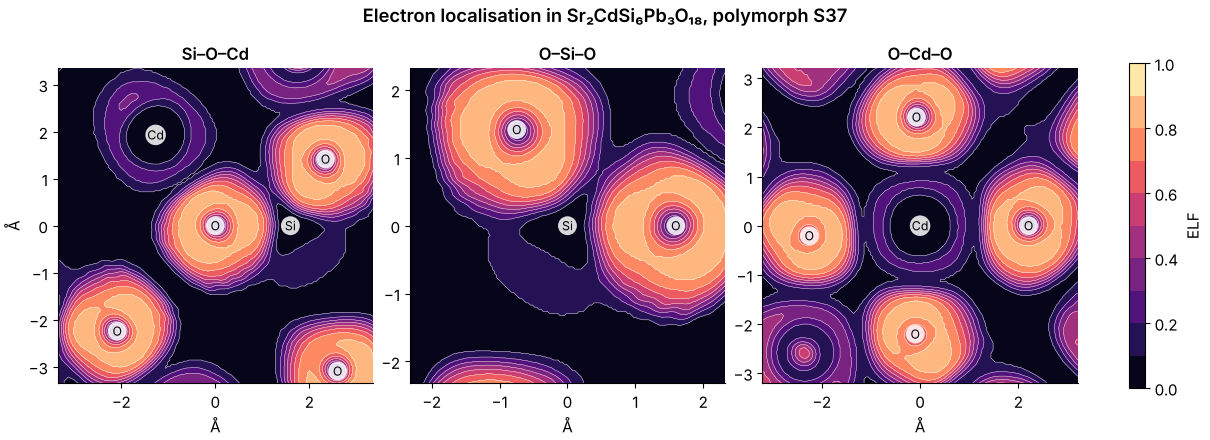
The electron localisation function of the valence electrons in planes through Si–O–Cd, O–Si–O and O–Cd–O. Atoms within 0.35 Å of a plane are labelled, and values inside their cores mean nothing. Any specks or ragged edges where the density is low are numerical noise.

VASP averages an electron's electrostatic energy in the smooth density over a small sphere round each nucleus. Between atoms of one element, a lower energy tends to bind the core electrons more tightly. It isn't a core level, which also feels exchange and correlation, and the true shape of the atom's own shells inside its sphere. So calculated core levels can split by more or less. These are VASP's values in eV, with the atoms in order of atomic number.

```
 average (electrostatic) potential at core
       1-120.3746       2-119.3651       3-119.5695       4-119.3065       5-119.8034
       6-120.3151       7-119.2795       8-119.5716       9-120.3686      10-120.3686
      11-120.4445      12-119.2807      13-119.1867      14-119.3183      15-119.3218
      16-119.3146      17-119.2807      18-120.3928      19-120.3151      20-119.5695
      21-119.3651      22-119.3146      23-119.5716      24-120.3746      25-119.3183
      26-119.8034      27-120.4130      28-120.4130      29-120.3928      30-119.1467
      31-119.3218      32-119.2795      33-119.1867      34-119.3065      35-119.1467
      36-120.4445      37 -87.9821      38 -88.0418      39 -87.9218      40 -87.9218
      41 -87.8378      42 -87.8546      43 -87.8378      44 -87.8546      45 -87.8318
      46 -87.8318      47 -87.9821      48 -88.0418      49 -59.7962      50 -59.7962
      51 -59.8435      52 -59.8435      53 -71.7064      54 -71.7064      55 -56.6935
      56 -56.7939      57 -56.4548      58 -56.7939      59 -56.6935      60 -56.4548
```

| Site | Energy at the core (eV) | Below the element's mean (eV) | Madelung potential of the Bader charges (V) | Of the nominal charges (V) |
| --- | --- | --- | --- | --- |
| Sr1 | -59.796 | -0.02 | -16.54 | -20.66 |
| Sr2 | -59.843 | +0.02 | -16.45 | -20.54 |
| Cd | -71.706 | 0.00 | -17.09 | -23.77 |
| Si1 | -87.982 | +0.07 | -37.40 | -46.96 |
| Si2 | -88.042 | +0.13 | -37.39 | -46.88 |
| Si3 | -87.922 | +0.01 | -37.65 | -47.39 |
| Si4 | -87.838 | -0.07 | -37.42 | -46.95 |
| Si5 | -87.855 | -0.06 | -37.59 | -47.11 |
| Si6 | -87.832 | -0.08 | -37.43 | -46.98 |
| Pb1 | -56.694 | +0.05 | -14.78 | -20.10 |
| Pb2 | -56.794 | +0.15 | -14.25 | -19.52 |
| Pb3 | -56.455 | -0.19 | -15.53 | -20.87 |
| O1 | -120.375 | +0.66 | +25.11 | +31.00 |
| O2 | -119.365 | -0.34 | +18.51 | +24.37 |
| O3 | -119.570 | -0.14 | +17.81 | +24.04 |
| O4 | -119.306 | -0.40 | +19.84 | +24.94 |
| O5 | -119.803 | +0.09 | +18.37 | +24.64 |
| O6 | -120.315 | +0.61 | +25.31 | +31.27 |
| O7 | -119.279 | -0.43 | +19.65 | +25.58 |
| O8 | -119.572 | -0.14 | +18.65 | +24.58 |
| O9 | -120.369 | +0.66 | +25.27 | +30.74 |
| O10 | -120.445 | +0.73 | +25.27 | +30.89 |
| O11 | -119.281 | -0.43 | +19.16 | +24.02 |
| O12 | -119.187 | -0.52 | +19.50 | +25.25 |
| O13 | -119.318 | -0.39 | +19.85 | +25.48 |
| O14 | -119.322 | -0.39 | +19.77 | +25.30 |
| O15 | -119.315 | -0.40 | +19.90 | +25.18 |
| O16 | -120.393 | +0.68 | +25.20 | +30.68 |
| O17 | -120.413 | +0.70 | +25.27 | +30.84 |
| O18 | -119.147 | -0.56 | +20.01 | +25.28 |

The Madelung potentials are Ewald sums over point charges at the other nuclei. A higher one binds electrons more tightly, but it leaves out the atom's own charge and the shapes of its neighbours, so it need not follow small shifts. Their energy, E = ½ Σ qV, is -24.42 eV per atom with the Bader charges and -39.14 with the nominal ones.

## Thermal expansion and heat capacity of polymorph S37

The phonons here are calculated in the learned interatomic potential that was used for the structure search.

A harmonic crystal doesn't expand. A real one does because its frequencies change with strain, so that straining it can lower the phonons' free energy at the cost of some elastic energy. Two routes are taken. The first expands to first order about the static structure, which gives every direction. The second finds the least of the free energy over several volumes, which also gives the bulk modulus against temperature, but it keeps the static shape of the cell at each volume. Neither includes the change of frequency that the phonons' own amplitudes bring.

### Polymorph S37

The structure (P-1, 60 atoms) was taken from DFT and relaxed again in the learned potential, since phonons need a structure at rest in the forces that are used. Its volume went from 13.967 to 13.995 Å³ per atom, a change of 0.2%, and the furthest that an atom moved within the cell was 0.060 Å. The conventional cell is then a = 8.428, b = 10.107 and c = 10.764 Å, with α = 111.2°, β = 90.2° and γ = 100.0°.

The force constants come from moving each of the 60 atoms of the primitive cell by ±0.02 Å along three axes, in a supercell of 3120 atoms whose shortest repeat is 36.8 Å. On a mesh of 8×6×6 wave vectors, which avoids Γ, the frequencies reach 32.26 THz and average 13.02 THz. The lowest is 0.21 THz, so none is imaginary.

The mesh's modes are spread as follows, per atom of the crystal. Each mode is divided among the elements by their shares of its kinetic energy.

| Frequency (THz) | All | O | Si | Sr | Cd | Pb |
| --- | --- | --- | --- | --- | --- | --- |
| 0.00 to 1.08 | 0.0177 | 0.0033 | 0.0019 | 0.0020 | 0.0014 | 0.0092 |
| 1.08 to 2.15 | 0.2100 | 0.0198 | 0.0096 | 0.0122 | 0.0161 | 0.1522 |
| 2.15 to 3.23 | 0.2076 | 0.0308 | 0.0125 | 0.0442 | 0.0276 | 0.0925 |
| 3.23 to 4.30 | 0.2063 | 0.0653 | 0.0233 | 0.0681 | 0.0234 | 0.0261 |
| 4.30 to 5.38 | 0.1686 | 0.0864 | 0.0302 | 0.0276 | 0.0151 | 0.0094 |
| 5.38 to 6.45 | 0.1589 | 0.0934 | 0.0344 | 0.0227 | 0.0043 | 0.0041 |
| 6.45 to 7.53 | 0.1451 | 0.1003 | 0.0212 | 0.0170 | 0.0044 | 0.0022 |
| 7.53 to 8.60 | 0.1044 | 0.0886 | 0.0109 | 0.0020 | 0.0022 | 0.0006 |
| 8.60 to 9.68 | 0.1993 | 0.1736 | 0.0213 | 0.0012 | 0.0022 | 0.0010 |
| 9.68 to 10.75 | 0.1154 | 0.1036 | 0.0095 | 0.0007 | 0.0012 | 0.0004 |
| 10.75 to 11.83 | 0.1144 | 0.0937 | 0.0191 | 0.0007 | 0.0003 | 0.0006 |
| 11.83 to 12.90 | 0.0981 | 0.0717 | 0.0249 | 0.0003 | 0.0006 | 0.0007 |
| 12.90 to 13.98 | 0.1216 | 0.0849 | 0.0362 | 0.0002 | 0.0001 | 0.0002 |
| 13.98 to 15.06 | 0.1663 | 0.1346 | 0.0305 | 0.0004 | 0.0004 | 0.0003 |
| 15.06 to 16.13 | 0.0995 | 0.0802 | 0.0182 | 0.0003 | 0.0004 | 0.0003 |
| 16.13 to 17.21 | 0.0022 | 0.0015 | 0.0007 | 0.0000 | 0.0000 | 0.0000 |
| 17.21 to 18.28 | 0.0645 | 0.0456 | 0.0187 | 0.0000 | 0.0001 | 0.0001 |
| 19.36 to 20.43 | 0.0667 | 0.0537 | 0.0128 | 0.0001 | 0.0000 | 0.0000 |
| 20.43 to 21.51 | 0.0242 | 0.0115 | 0.0126 | 0.0000 | 0.0000 | 0.0000 |
| 21.51 to 22.58 | 0.0620 | 0.0325 | 0.0295 | 0.0000 | 0.0000 | 0.0000 |
| 22.58 to 23.66 | 0.0471 | 0.0267 | 0.0203 | 0.0000 | 0.0000 | 0.0000 |
| 25.81 to 26.89 | 0.0667 | 0.0521 | 0.0145 | 0.0000 | 0.0000 | 0.0000 |
| 26.89 to 27.96 | 0.1426 | 0.0973 | 0.0452 | 0.0000 | 0.0000 | 0.0000 |
| 27.96 to 29.04 | 0.1655 | 0.1163 | 0.0491 | 0.0000 | 0.0000 | 0.0000 |
| 29.04 to 30.11 | 0.1243 | 0.0751 | 0.0492 | 0.0000 | 0.0000 | 0.0000 |
| 30.11 to 31.19 | 0.0678 | 0.0389 | 0.0289 | 0.0000 | 0.0000 | 0.0000 |
| 31.19 to 32.26 | 0.0331 | 0.0185 | 0.0146 | 0.0000 | 0.0000 | 0.0000 |

#### Heat capacity and entropy

With x = hν/kT, a mode adds k·x²eˣ/(eˣ − 1)² to the heat capacity, k[x/(eˣ − 1) − ln(1 − e⁻ˣ)] to the entropy, and hν/2 + kT ln(1 − e⁻ˣ) to the free energy. These are averaged over the mesh, and given per atom. The mean square frequency is 258.22 THz², which corresponds to a Debye temperature of (h/k)·√(5⟨ν²⟩/3) = 996 K.

| T (K) | Free energy (meV) | Energy (meV) | Entropy (k) | Cv (k) | Cv (J/(g K)) |
| --- | --- | --- | --- | --- | --- |
| 0 | 80.76 | 80.76 | 0.0000 | 0.0000 | 0.0000 |
| 30 | 80.69 | 80.94 | 0.0951 | 0.2148 | 0.0392 |
| 40 | 80.58 | 81.17 | 0.1737 | 0.3372 | 0.0616 |
| 50 | 80.39 | 81.52 | 0.2617 | 0.4552 | 0.0831 |
| 75 | 79.57 | 82.79 | 0.4983 | 0.7245 | 0.1323 |
| 100 | 78.24 | 84.61 | 0.7399 | 0.9614 | 0.1756 |
| 125 | 76.39 | 86.91 | 0.9773 | 1.1694 | 0.2136 |
| 150 | 74.03 | 89.63 | 1.2070 | 1.3515 | 0.2468 |
| 200 | 67.89 | 96.13 | 1.6388 | 1.6527 | 0.3018 |
| 250 | 59.96 | 103.79 | 2.0342 | 1.8915 | 0.3455 |
| 300 | 50.41 | 112.37 | 2.3967 | 2.0834 | 0.3805 |
| 350 | 39.35 | 121.69 | 2.7298 | 2.2373 | 0.4086 |
| 400 | 26.92 | 131.60 | 3.0369 | 2.3606 | 0.4311 |
| 450 | 13.22 | 141.99 | 3.3209 | 2.4595 | 0.4492 |
| 500 | −1.67 | 152.77 | 3.5843 | 2.5390 | 0.4637 |
| 600 | −34.64 | 175.19 | 4.0583 | 2.6562 | 0.4851 |
| 700 | −71.44 | 198.44 | 4.4741 | 2.7357 | 0.4996 |
| 800 | −111.62 | 222.27 | 4.8432 | 2.7913 | 0.5098 |
| 900 | −154.81 | 246.50 | 5.1744 | 2.8315 | 0.5171 |
| 1000 | −200.71 | 271.04 | 5.4744 | 2.8613 | 0.5226 |

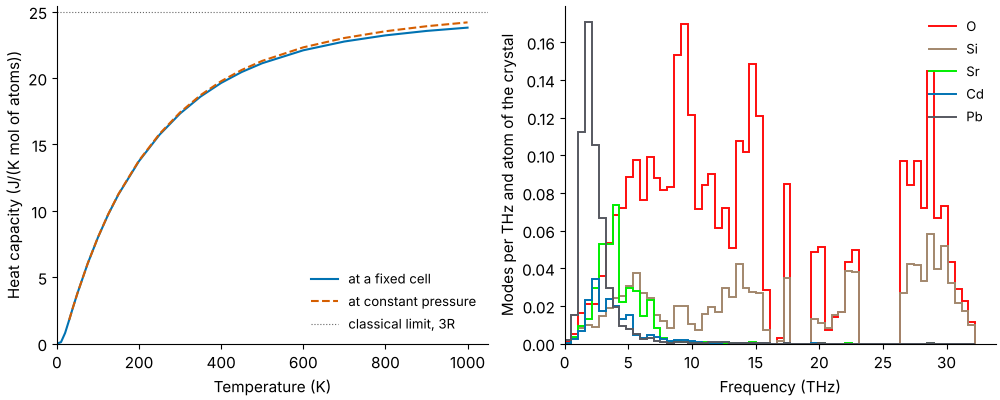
The lattice's heat capacity in S37 (left), and the density of the phonons from which it comes, divided among the elements by their shares of each mode's kinetic energy (right).

#### Stiffness

The cell was strained by ±0.6% in each of the six Voigt directions, with shears as engineering strains, and its atoms were relaxed each time. x, y and z are the Cartesian axes in which the conventional cell's unit vectors are a = (1.000, 0.000, 0.000), b = (−0.173, 0.985, 0.000), c = (−0.004, −0.368, 0.930). Stresses are in GPa, and positive in tension.

| Strain | xx | yy | zz | yz | xz | xy | Energy (meV/atom) | Largest shift (Å) |
| --- | --- | --- | --- | --- | --- | --- | --- | --- |
| +xx | 0.894 | 0.092 | 0.218 | −0.005 | 0.002 | 0.000 | 0.240 | 0.016 |
| −xx | −0.933 | −0.098 | −0.229 | 0.005 | 0.000 | 0.000 | 0.247 | 0.016 |
| +yy | 0.089 | 0.406 | 0.184 | 0.058 | 0.003 | 0.020 | 0.113 | 0.023 |
| −yy | −0.100 | −0.451 | −0.200 | −0.069 | −0.005 | −0.022 | 0.121 | 0.023 |
| +zz | 0.218 | 0.187 | 0.528 | −0.100 | 0.013 | 0.015 | 0.144 | 0.019 |
| −zz | −0.229 | −0.198 | −0.544 | 0.101 | −0.012 | −0.017 | 0.146 | 0.020 |
| +yz | −0.008 | 0.063 | −0.101 | 0.143 | 0.002 | 0.029 | 0.042 | 0.016 |
| −yz | 0.003 | −0.066 | 0.099 | −0.147 | −0.002 | −0.029 | 0.043 | 0.016 |
| +xz | −0.001 | 0.005 | 0.010 | 0.003 | 0.224 | −0.056 | 0.063 | 0.016 |
| −xz | −0.003 | −0.005 | −0.014 | −0.002 | −0.223 | 0.057 | 0.063 | 0.016 |
| +xy | 0.000 | 0.022 | 0.014 | 0.027 | −0.055 | 0.080 | 0.025 | 0.019 |
| −xy | 0.000 | −0.022 | −0.017 | −0.031 | 0.058 | −0.074 | 0.024 | 0.020 |

Each column of the stiffness is the difference between two such stresses over 0.012. So C₁₁ = (0.894 − (−0.933))/0.012 = 152.2 GPa. Making the matrix symmetric and giving it the relaxed structure's symmetry changes no entry by more than 0.1 GPa.

| C (GPa) | xx | yy | zz | yz | xz | xy |
| --- | --- | --- | --- | --- | --- | --- |
| xx | 152.2 | 15.8 | 37.3 | −0.9 | 0.2 | 0.0 |
| yy | 15.8 | 71.4 | 32.1 | 10.7 | 0.8 | 3.5 |
| zz | 37.3 | 32.1 | 89.4 | −16.7 | 2.0 | 2.6 |
| yz | −0.9 | 10.7 | −16.7 | 24.2 | 0.4 | 4.8 |
| xz | 0.2 | 0.8 | 2.0 | 0.4 | 37.2 | −9.4 |
| xy | 0.0 | 3.5 | 2.6 | 4.8 | −9.4 | 12.9 |

Its least eigenvalue is 6.8 GPa, so it resists every strain. Its inverse is the compliance S, and one over the sum of S's upper left nine entries is the static bulk modulus under even pressure, 48.4 GPa.

#### Grüneisen parameters

The force constants were calculated again in each of the twelve strained cells. A mode with eigenvector e and angular frequency ω then has γᵢ = −⟨e|∂D/∂εᵢ|e⟩/(2ω²) = −∂ln ω/∂εᵢ, where D is the dynamical matrix, and its volume parameter is the mean of γ along x, y and z. The optical modes at Γ are these. Modes within 0.005 THz share their mean. No separate long-range electric term is added to the phonons, so the splitting of longitudinal from transverse optical modes is missing at Γ and rough near it.

| Mode | THz | Mostly | γ xx | γ yy | γ zz | γ volume |
| --- | --- | --- | --- | --- | --- | --- |
| 4 | 1.31 | Pb 75% | −0.20 | −0.07 | −0.03 | −0.10 |
| 5 | 1.34 | Pb 77% | 1.25 | −0.78 | 0.37 | 0.28 |
| 6 | 1.43 | Pb 75% | 0.57 | 1.69 | 0.77 | 1.01 |
| 7 | 1.56 | Pb 82% | −2.79 | 1.64 | −5.54 | −2.23 |
| 8 | 1.58 | Pb 85% | 1.28 | 0.44 | 0.38 | 0.70 |
| 9 | 1.66 | Pb 86% | 0.96 | 0.29 | −0.87 | 0.13 |
| 10 | 1.88 | Pb 64% | 1.72 | −0.04 | 2.02 | 1.23 |
| 11 | 1.95 | Pb 80% | 3.31 | 0.42 | 0.38 | 1.37 |
| 12 | 2.00 | Pb 73% | 2.07 | 2.57 | 1.99 | 2.21 |
| 13 | 2.03 | Pb 75% | 0.93 | 2.22 | 1.49 | 1.55 |
| 14 | 2.13 | Pb 71% | 0.57 | 0.68 | 2.26 | 1.17 |
| 15 | 2.18 | Pb 43% | −0.29 | 1.17 | −0.24 | 0.22 |
| 16 | 2.28 | Pb 49% | 0.26 | 0.10 | 2.11 | 0.82 |
| 17 | 2.32 | Pb 55% | 0.71 | 0.85 | 2.36 | 1.31 |
| 18 | 2.41 | Pb 79% | 1.26 | 0.67 | 0.97 | 0.96 |
| 19 | 2.42 | Pb 32% | 0.81 | −0.33 | 2.03 | 0.83 |
| 20 | 2.55 | Pb 43% | 0.86 | 0.29 | 1.20 | 0.78 |
| 21 | 2.63 | Pb 42% | −0.10 | 0.60 | 0.45 | 0.32 |
| 22 | 2.77 | Sr 68% | 1.37 | −0.56 | 1.21 | 0.67 |
| 23 | 2.92 | Sr 56% | 1.36 | −0.73 | 5.11 | 1.91 |
| 24 | 2.94 | Pb 79% | 1.23 | −0.09 | 1.37 | 0.84 |
| 25 | 3.15 | Pb 81% | 0.96 | 0.60 | 1.43 | 0.99 |
| 26 | 3.23 | O 42% | −1.26 | 0.46 | −1.26 | −0.69 |
| 27 | 3.26 | Sr 39% | 0.69 | −0.18 | 0.89 | 0.47 |
| 28 | 3.27 | O 37% | 0.69 | −0.18 | 0.89 | 0.47 |
| 29 | 3.34 | Pb 32% | 1.19 | −0.46 | 1.12 | 0.61 |
| 30 | 3.61 | Sr 45% | 1.54 | 0.26 | 1.39 | 1.06 |
| 31 | 3.72 | Pb 28% | 0.03 | −0.03 | 0.69 | 0.23 |
| 32 | 3.75 | Sr 37% | 1.35 | 0.39 | 0.25 | 0.66 |
| 33 | 3.78 | Sr 40% | 0.58 | −0.25 | 0.23 | 0.18 |
| 34 | 3.90 | O 45% | 1.83 | −0.34 | 1.04 | 0.84 |
| 35 | 3.96 | Sr 43% | 1.84 | 0.58 | 0.37 | 0.93 |
| 36 | 4.14 | Sr 74% | 1.36 | −0.05 | 1.38 | 0.90 |
| 37 | 4.14 | O 31% | 1.36 | −0.05 | 1.38 | 0.90 |
| 38 | 4.28 | O 49% | 1.30 | −0.72 | 0.07 | 0.22 |
| 39 | 4.35 | O 45% | 0.82 | −0.08 | 0.72 | 0.49 |
| 40 | 4.36 | O 60% | 1.59 | 0.64 | 0.70 | 0.98 |
| 41 | 4.44 | O 42% | 1.35 | 0.66 | 0.94 | 0.98 |
| 42 | 4.55 | O 48% | 0.66 | −0.31 | 0.14 | 0.16 |
| 43 | 4.59 | O 50% | 1.44 | 0.82 | 1.04 | 1.10 |
| 44 | 4.69 | O 53% | 1.09 | 0.49 | 1.11 | 0.89 |
| 45 | 5.03 | O 60% | 0.79 | 0.35 | 0.35 | 0.50 |
| 46 | 5.05 | O 56% | 0.75 | 0.76 | 0.71 | 0.74 |
| 47 | 5.10 | O 53% | 1.66 | 1.28 | 0.78 | 1.24 |
| 48 | 5.13 | O 59% | 1.08 | 0.71 | 1.63 | 1.14 |
| 49 | 5.20 | O 37% | 1.43 | 0.61 | 0.71 | 0.92 |
| 50 | 5.40 | O 46% | 0.99 | 0.30 | 0.82 | 0.70 |
| 51 | 5.51 | O 54% | 1.68 | 0.79 | 1.77 | 1.42 |
| 52 | 5.53 | O 59% | 2.23 | 0.92 | 1.72 | 1.62 |
| 53 | 5.62 | O 47% | 1.39 | 0.41 | 2.33 | 1.38 |
| 54 | 5.90 | O 50% | 0.71 | 1.08 | 0.63 | 0.80 |
| 55 | 5.96 | O 57% | 0.80 | 0.20 | 1.48 | 0.83 |
| 56 | 6.10 | O 78% | 1.25 | 0.17 | 0.45 | 0.63 |
| 57 | 6.27 | O 62% | 1.01 | 0.69 | 0.57 | 0.76 |
| 58 | 6.33 | O 55% | 1.66 | 0.52 | 2.37 | 1.51 |
| 59 | 6.37 | O 56% | 1.08 | 0.59 | 1.67 | 1.11 |
| 60 | 6.56 | O 52% | 1.27 | 0.54 | 0.39 | 0.73 |
| 61 | 6.67 | O 74% | 0.77 | −0.09 | 0.64 | 0.44 |
| 62 | 6.91 | O 74% | 0.54 | 0.48 | 0.85 | 0.62 |
| 63 | 6.93 | O 78% | 0.83 | −0.16 | 0.69 | 0.45 |
| 64 | 6.96 | O 77% | 0.86 | 0.14 | 0.86 | 0.62 |
| 65 | 7.04 | O 75% | 0.43 | −0.16 | 0.32 | 0.20 |
| 66 | 7.05 | O 78% | 0.68 | 0.19 | 0.87 | 0.58 |
| 67 | 7.13 | O 79% | 0.46 | 0.07 | 0.52 | 0.35 |
| 68 | 7.30 | O 70% | 0.52 | 0.28 | 0.70 | 0.50 |
| 69 | 7.86 | O 89% | 0.72 | 0.37 | 0.44 | 0.51 |
| 70 | 7.95 | O 81% | 1.06 | 0.05 | 0.53 | 0.55 |
| 71 | 8.09 | O 84% | 0.81 | 0.40 | 0.59 | 0.60 |
| 72 | 8.39 | O 88% | 0.32 | −0.38 | 0.33 | 0.09 |
| 73 | 8.51 | O 90% | 0.39 | −0.25 | 0.45 | 0.20 |
| 74 | 8.55 | O 87% | 0.67 | 0.19 | 0.15 | 0.34 |
| 75 | 8.62 | O 86% | 0.58 | −0.08 | 0.18 | 0.23 |
| 76 | 8.66 | O 89% | 0.51 | −0.18 | 0.20 | 0.18 |
| 77 | 8.78 | O 88% | 0.62 | 0.17 | 0.26 | 0.35 |
| 78 | 8.78 | O 91% | 0.38 | 0.24 | 0.33 | 0.32 |
| 79 | 8.93 | O 84% | 0.64 | 0.37 | 0.28 | 0.43 |
| 80 | 9.22 | O 89% | 0.59 | 0.21 | 0.41 | 0.40 |
| 81 | 9.26 | O 97% | 1.54 | 0.29 | 0.09 | 0.64 |
| 82 | 9.42 | O 87% | 0.64 | 0.43 | 0.26 | 0.44 |
| 83 | 9.43 | O 91% | 0.65 | 0.54 | 0.34 | 0.51 |
| 84 | 9.58 | O 80% | 0.35 | 0.36 | 0.21 | 0.31 |
| 85 | 9.63 | O 90% | 0.90 | 0.74 | 0.39 | 0.68 |
| 86 | 9.68 | O 92% | 1.15 | 0.56 | 0.72 | 0.81 |
| 87 | 9.69 | O 85% | 0.51 | 0.57 | 0.38 | 0.49 |
| 88 | 10.12 | O 93% | 1.26 | 0.11 | 0.68 | 0.68 |
| 89 | 10.13 | O 91% | 1.31 | 0.62 | 0.67 | 0.87 |
| 90 | 10.20 | O 89% | 1.05 | 0.66 | 0.76 | 0.82 |
| 91 | 10.25 | O 90% | 1.13 | 0.45 | 0.58 | 0.72 |
| 92 | 10.52 | O 86% | 1.14 | 0.59 | 0.34 | 0.69 |
| 93 | 10.98 | O 81% | 0.21 | −0.17 | 0.12 | 0.05 |
| 94 | 11.17 | O 83% | 0.37 | −0.07 | 0.12 | 0.14 |
| 95 | 11.22 | O 87% | 0.33 | 0.32 | 0.49 | 0.38 |
| 96 | 11.36 | O 75% | 0.32 | −0.04 | 0.26 | 0.18 |
| 97 | 11.71 | O 79% | 0.28 | −0.14 | 0.23 | 0.12 |
| 98 | 11.85 | O 87% | 0.37 | 0.30 | 0.55 | 0.41 |
| 99 | 11.90 | O 82% | 0.21 | 0.03 | 0.24 | 0.16 |
| 100 | 12.16 | O 84% | 0.28 | −0.39 | −0.07 | −0.06 |
| 101 | 12.33 | O 72% | 0.42 | −0.10 | 0.31 | 0.21 |
| 102 | 12.41 | O 69% | 0.21 | 0.20 | 0.41 | 0.27 |
| 103 | 12.58 | O 71% | 0.46 | −0.14 | −0.07 | 0.09 |
| 104 | 12.63 | O 74% | 0.32 | 0.05 | 0.42 | 0.26 |
| 105 | 12.70 | O 70% | 0.04 | 0.10 | 0.26 | 0.14 |
| 106 | 13.04 | O 66% | 0.04 | 0.22 | 0.35 | 0.20 |
| 107 | 13.46 | O 69% | 0.13 | 0.09 | 0.33 | 0.18 |
| 108 | 13.48 | O 77% | 0.26 | 0.03 | 0.59 | 0.30 |
| 109 | 13.58 | O 62% | 0.15 | 0.03 | 0.26 | 0.15 |
| 110 | 13.73 | O 73% | 0.25 | 0.10 | 0.36 | 0.23 |
| 111 | 13.77 | O 67% | 0.18 | 0.09 | 0.29 | 0.18 |
| 112 | 13.85 | O 67% | 0.09 | 0.06 | 0.25 | 0.14 |
| 113 | 14.05 | O 76% | 0.14 | −0.28 | 0.02 | −0.04 |
| 114 | 14.07 | O 75% | 0.30 | −0.01 | 0.23 | 0.17 |
| 115 | 14.34 | O 73% | 0.08 | 0.04 | 0.25 | 0.12 |
| 116 | 14.36 | O 73% | 0.29 | 0.05 | 0.17 | 0.17 |
| 117 | 14.50 | O 87% | 0.26 | 0.04 | 0.22 | 0.17 |
| 118 | 14.53 | O 76% | 0.18 | 0.00 | −0.01 | 0.06 |
| 119 | 14.74 | O 74% | 0.10 | 0.01 | 0.30 | 0.13 |
| 120 | 14.76 | O 84% | 0.27 | 0.00 | 0.28 | 0.18 |
| 121 | 14.79 | O 82% | 0.27 | 0.02 | 0.21 | 0.17 |
| 122 | 14.88 | O 81% | 0.23 | 0.08 | 0.24 | 0.18 |
| 123 | 14.89 | O 82% | 0.16 | 0.23 | 0.30 | 0.23 |
| 124 | 14.99 | O 86% | 0.12 | 0.12 | 0.19 | 0.14 |
| 125 | 15.14 | O 81% | 0.07 | 0.14 | 0.02 | 0.08 |
| 126 | 15.22 | O 81% | 0.09 | 0.09 | 0.09 | 0.09 |
| 127 | 15.35 | O 81% | 0.18 | 0.11 | 0.13 | 0.14 |
| 128 | 15.57 | O 86% | 0.01 | 0.21 | 0.13 | 0.12 |
| 129 | 17.38 | O 71% | 0.31 | 0.04 | 0.24 | 0.20 |
| 130 | 17.44 | O 70% | 0.23 | 0.03 | 0.16 | 0.14 |
| 131 | 17.52 | O 74% | 0.31 | 0.08 | 0.26 | 0.22 |
| 132 | 17.54 | O 70% | 0.36 | 0.02 | 0.30 | 0.23 |
| 133 | 19.59 | O 82% | 0.24 | 0.09 | 0.12 | 0.15 |
| 134 | 19.65 | O 76% | 0.33 | 0.07 | 0.11 | 0.17 |
| 135 | 20.04 | O 82% | 0.27 | 0.10 | 0.10 | 0.16 |
| 136 | 20.23 | O 81% | 0.41 | 0.08 | 0.08 | 0.19 |
| 137 | 20.43 | Si 55% | −0.20 | 0.24 | 0.07 | 0.03 |
| 138 | 21.29 | Si 51% | −0.10 | 0.20 | 0.13 | 0.08 |
| 139 | 22.25 | O 52% | 0.81 | 0.00 | −0.02 | 0.26 |
| 140 | 22.27 | O 55% | 0.71 | −0.01 | −0.03 | 0.23 |
| 141 | 22.39 | O 51% | 0.18 | 0.18 | 0.05 | 0.14 |
| 142 | 22.72 | O 56% | 0.66 | −0.01 | −0.02 | 0.21 |
| 143 | 22.74 | O 56% | 0.29 | 0.10 | 0.08 | 0.16 |
| 144 | 22.87 | O 59% | 0.47 | 0.04 | 0.06 | 0.19 |
| 145 | 26.38 | O 77% | 0.62 | 0.17 | 0.05 | 0.28 |
| 146 | 26.40 | O 78% | 0.45 | 0.25 | −0.04 | 0.22 |
| 147 | 26.45 | O 78% | 0.60 | 0.17 | 0.02 | 0.27 |
| 148 | 26.52 | O 79% | 0.51 | 0.26 | −0.07 | 0.23 |
| 149 | 26.98 | O 74% | 0.37 | 0.26 | 0.41 | 0.35 |
| 150 | 27.17 | O 65% | 0.30 | 0.24 | 0.41 | 0.31 |
| 151 | 27.19 | O 64% | 0.30 | 0.29 | 0.60 | 0.40 |
| 152 | 27.35 | O 72% | 0.47 | 0.27 | 0.40 | 0.38 |
| 153 | 27.41 | O 65% | 0.28 | 0.25 | 0.62 | 0.39 |
| 154 | 27.46 | O 64% | 0.43 | 0.26 | 0.40 | 0.36 |
| 155 | 27.66 | O 67% | 0.42 | 0.31 | 0.41 | 0.38 |
| 156 | 27.87 | O 70% | 0.43 | 0.19 | 0.36 | 0.33 |
| 157 | 27.94 | O 67% | 0.53 | 0.22 | 0.39 | 0.38 |
| 158 | 28.00 | O 74% | 0.32 | 0.23 | 0.31 | 0.29 |
| 159 | 28.35 | O 64% | 0.36 | 0.21 | 0.33 | 0.30 |
| 160 | 28.45 | O 62% | 0.48 | 0.24 | 0.33 | 0.35 |
| 161 | 28.51 | O 75% | 0.41 | 0.13 | 0.12 | 0.22 |
| 162 | 28.56 | O 68% | 0.45 | 0.18 | 0.23 | 0.29 |
| 163 | 28.71 | O 72% | 0.42 | 0.15 | 0.15 | 0.24 |
| 164 | 28.77 | O 71% | 0.38 | 0.17 | 0.12 | 0.22 |
| 165 | 28.87 | O 71% | 0.29 | 0.14 | 0.14 | 0.19 |
| 166 | 28.95 | O 66% | 0.44 | 0.16 | 0.25 | 0.28 |
| 167 | 28.97 | O 68% | 0.41 | 0.06 | 0.16 | 0.21 |
| 168 | 29.03 | O 73% | 0.48 | 0.03 | 0.04 | 0.18 |
| 169 | 29.10 | O 72% | 0.37 | 0.11 | 0.09 | 0.19 |
| 170 | 29.11 | O 66% | 0.35 | 0.09 | 0.22 | 0.22 |
| 171 | 29.55 | O 58% | 0.19 | 0.32 | 0.52 | 0.34 |
| 172 | 29.65 | O 58% | 0.54 | 0.26 | 0.39 | 0.40 |
| 173 | 29.90 | O 58% | 0.30 | 0.31 | 0.45 | 0.35 |
| 174 | 30.12 | O 60% | 0.37 | 0.30 | 0.34 | 0.34 |
| 175 | 30.16 | O 60% | 0.43 | 0.26 | 0.42 | 0.37 |
| 176 | 30.26 | O 54% | 0.64 | 0.20 | 0.36 | 0.40 |
| 177 | 30.32 | O 56% | 0.53 | 0.35 | 0.44 | 0.44 |
| 178 | 30.39 | O 57% | 0.59 | 0.22 | 0.34 | 0.38 |
| 179 | 31.12 | O 55% | 0.20 | 0.35 | 0.40 | 0.31 |
| 180 | 31.76 | O 53% | 0.24 | 0.29 | 0.39 | 0.31 |

Over the whole mesh, with the branches numbered by frequency at each wave vector:

| Branch | Range (THz) | Mean γ | Its standard deviation | Heat capacity at 300 K (k) | Mostly |
| --- | --- | --- | --- | --- | --- |
| 1 | 0.21 to 1.32 | 0.87 | 0.53 | 0.998 | Pb 58% |
| 2 | 0.33 to 1.37 | 1.03 | 0.74 | 0.997 | Pb 61% |
| 3 | 0.49 to 1.46 | 1.01 | 1.10 | 0.996 | Pb 69% |
| 4 | 1.19 to 1.58 | 0.51 | 0.65 | 0.996 | Pb 74% |
| 5 | 1.30 to 1.68 | 0.35 | 0.61 | 0.995 | Pb 75% |
| 6 | 1.42 to 1.73 | 0.57 | 0.63 | 0.995 | Pb 78% |
| 7 | 1.53 to 1.77 | 0.67 | 0.52 | 0.994 | Pb 80% |
| 8 | 1.59 to 1.83 | 0.90 | 0.50 | 0.994 | Pb 81% |
| 9 | 1.66 to 1.91 | 0.84 | 0.37 | 0.993 | Pb 80% |
| 10 | 1.75 to 1.99 | 1.00 | 0.30 | 0.993 | Pb 74% |
| 11 | 1.80 to 2.03 | 0.97 | 0.38 | 0.992 | Pb 71% |
| 12 | 1.92 to 2.09 | 0.92 | 0.45 | 0.991 | Pb 67% |
| 13 | 2.01 to 2.15 | 0.75 | 0.44 | 0.991 | Pb 60% |
| 14 | 2.08 to 2.21 | 0.77 | 0.40 | 0.990 | Pb 59% |
| 15 | 2.14 to 2.26 | 0.71 | 0.34 | 0.990 | Pb 57% |
| 16 | 2.20 to 2.33 | 0.72 | 0.28 | 0.989 | Pb 57% |
| 17 | 2.27 to 2.49 | 1.01 | 0.21 | 0.988 | Pb 58% |
| 18 | 2.32 to 2.57 | 0.96 | 0.27 | 0.987 | Pb 53% |
| 19 | 2.41 to 2.63 | 1.01 | 0.22 | 0.987 | Pb 51% |
| 20 | 2.54 to 2.75 | 1.09 | 0.24 | 0.985 | Pb 42% |
| 21 | 2.63 to 2.85 | 1.01 | 0.27 | 0.984 | Pb 39% |
| 22 | 2.76 to 2.88 | 1.00 | 0.28 | 0.983 | Pb 35% |
| 23 | 2.83 to 2.98 | 1.00 | 0.28 | 0.982 | Pb 37% |
| 24 | 2.87 to 3.04 | 1.17 | 0.28 | 0.981 | Sr 36% |
| 25 | 2.97 to 3.16 | 0.89 | 0.24 | 0.980 | Pb 42% |
| 26 | 3.05 to 3.31 | 0.64 | 0.30 | 0.979 | O 30% |
| 27 | 3.15 to 3.36 | 0.59 | 0.32 | 0.978 | O 32% |
| 28 | 3.22 to 3.41 | 0.66 | 0.31 | 0.977 | O 30% |
| 29 | 3.30 to 3.52 | 0.64 | 0.27 | 0.976 | O 35% |
| 30 | 3.44 to 3.63 | 0.63 | 0.20 | 0.974 | O 32% |
| 31 | 3.53 to 3.73 | 0.72 | 0.20 | 0.972 | Sr 38% |
| 32 | 3.62 to 3.83 | 0.68 | 0.19 | 0.971 | Sr 39% |
| 33 | 3.75 to 3.90 | 0.64 | 0.20 | 0.969 | Sr 42% |
| 34 | 3.84 to 3.96 | 0.73 | 0.24 | 0.968 | Sr 42% |
| 35 | 3.88 to 4.04 | 0.71 | 0.26 | 0.967 | Sr 40% |
| 36 | 3.93 to 4.13 | 0.72 | 0.24 | 0.966 | Sr 39% |
| 37 | 4.01 to 4.19 | 0.79 | 0.22 | 0.965 | O 37% |
| 38 | 4.06 to 4.32 | 0.68 | 0.21 | 0.963 | O 45% |
| 39 | 4.16 to 4.42 | 0.69 | 0.18 | 0.961 | O 47% |
| 40 | 4.31 to 4.53 | 0.79 | 0.23 | 0.959 | O 47% |
| 41 | 4.42 to 4.68 | 0.66 | 0.17 | 0.957 | O 51% |
| 42 | 4.47 to 4.86 | 0.72 | 0.16 | 0.955 | O 53% |
| 43 | 4.55 to 4.92 | 0.72 | 0.20 | 0.953 | O 52% |
| 44 | 4.61 to 4.98 | 0.78 | 0.22 | 0.951 | O 52% |
| 45 | 4.91 to 5.16 | 0.88 | 0.18 | 0.948 | O 52% |
| 46 | 5.03 to 5.22 | 0.90 | 0.20 | 0.946 | O 51% |
| 47 | 5.07 to 5.30 | 0.85 | 0.16 | 0.945 | O 52% |
| 48 | 5.16 to 5.37 | 0.91 | 0.19 | 0.943 | O 51% |
| 49 | 5.20 to 5.46 | 0.93 | 0.24 | 0.941 | O 53% |
| 50 | 5.35 to 5.56 | 0.98 | 0.22 | 0.939 | O 54% |
| 51 | 5.41 to 5.64 | 1.13 | 0.23 | 0.937 | O 54% |
| 52 | 5.53 to 5.71 | 1.17 | 0.24 | 0.935 | O 56% |
| 53 | 5.62 to 5.92 | 0.93 | 0.22 | 0.932 | O 57% |
| 54 | 5.76 to 6.00 | 0.92 | 0.21 | 0.930 | O 62% |
| 55 | 5.80 to 6.07 | 1.07 | 0.21 | 0.928 | O 59% |
| 56 | 5.90 to 6.16 | 0.97 | 0.23 | 0.926 | O 62% |
| 57 | 6.03 to 6.45 | 0.82 | 0.17 | 0.921 | O 65% |
| 58 | 6.14 to 6.56 | 0.66 | 0.17 | 0.918 | O 62% |
| 59 | 6.35 to 6.65 | 0.70 | 0.15 | 0.915 | O 59% |
| 60 | 6.53 to 6.70 | 0.69 | 0.11 | 0.912 | O 59% |
| 61 | 6.60 to 6.85 | 0.64 | 0.20 | 0.909 | O 63% |
| 62 | 6.63 to 6.93 | 0.58 | 0.19 | 0.907 | O 69% |
| 63 | 6.76 to 7.10 | 0.62 | 0.17 | 0.904 | O 71% |
| 64 | 6.89 to 7.21 | 0.64 | 0.23 | 0.901 | O 72% |
| 65 | 6.98 to 7.39 | 0.70 | 0.14 | 0.897 | O 76% |
| 66 | 7.07 to 7.46 | 0.69 | 0.14 | 0.894 | O 75% |
| 67 | 7.17 to 7.72 | 0.53 | 0.12 | 0.888 | O 77% |
| 68 | 7.37 to 7.80 | 0.55 | 0.09 | 0.885 | O 78% |
| 69 | 7.55 to 8.08 | 0.61 | 0.07 | 0.881 | O 84% |
| 70 | 7.65 to 8.17 | 0.62 | 0.06 | 0.876 | O 83% |
| 71 | 7.97 to 8.26 | 0.57 | 0.05 | 0.871 | O 86% |
| 72 | 8.26 to 8.48 | 0.32 | 0.15 | 0.863 | O 91% |
| 73 | 8.45 to 8.69 | 0.13 | 0.12 | 0.858 | O 88% |
| 74 | 8.49 to 8.73 | 0.22 | 0.10 | 0.855 | O 87% |
| 75 | 8.63 to 8.94 | 0.18 | 0.08 | 0.851 | O 87% |
| 76 | 8.67 to 8.96 | 0.19 | 0.10 | 0.849 | O 87% |
| 77 | 8.71 to 9.08 | 0.32 | 0.10 | 0.847 | O 86% |
| 78 | 8.81 to 9.15 | 0.33 | 0.10 | 0.844 | O 86% |
| 79 | 8.92 to 9.21 | 0.37 | 0.08 | 0.841 | O 85% |
| 80 | 9.10 to 9.33 | 0.40 | 0.09 | 0.837 | O 87% |
| 81 | 9.23 to 9.40 | 0.43 | 0.13 | 0.834 | O 88% |
| 82 | 9.32 to 9.47 | 0.43 | 0.10 | 0.832 | O 87% |
| 83 | 9.38 to 9.51 | 0.50 | 0.10 | 0.829 | O 87% |
| 84 | 9.47 to 9.64 | 0.53 | 0.14 | 0.827 | O 87% |
| 85 | 9.53 to 9.73 | 0.59 | 0.11 | 0.824 | O 90% |
| 86 | 9.61 to 9.84 | 0.64 | 0.11 | 0.821 | O 89% |
| 87 | 9.71 to 10.01 | 0.61 | 0.12 | 0.815 | O 91% |
| 88 | 9.89 to 10.13 | 0.69 | 0.12 | 0.810 | O 91% |
| 89 | 10.06 to 10.20 | 0.63 | 0.12 | 0.807 | O 91% |
| 90 | 10.18 to 10.31 | 0.58 | 0.10 | 0.804 | O 89% |
| 91 | 10.24 to 10.50 | 0.79 | 0.08 | 0.801 | O 89% |
| 92 | 10.33 to 10.57 | 0.84 | 0.07 | 0.797 | O 89% |
| 93 | 10.79 to 11.00 | 0.15 | 0.07 | 0.780 | O 84% |
| 94 | 10.89 to 11.16 | 0.20 | 0.05 | 0.776 | O 83% |
| 95 | 11.06 to 11.30 | 0.20 | 0.06 | 0.772 | O 83% |
| 96 | 11.09 to 11.53 | 0.17 | 0.05 | 0.765 | O 79% |
| 97 | 11.28 to 11.74 | 0.19 | 0.05 | 0.760 | O 82% |
| 98 | 11.34 to 11.85 | 0.20 | 0.08 | 0.756 | O 84% |
| 99 | 11.61 to 11.95 | 0.16 | 0.08 | 0.750 | O 80% |
| 100 | 11.76 to 12.28 | 0.03 | 0.07 | 0.743 | O 82% |
| 101 | 12.12 to 12.39 | 0.25 | 0.05 | 0.734 | O 74% |
| 102 | 12.19 to 12.52 | 0.28 | 0.04 | 0.729 | O 72% |
| 103 | 12.39 to 12.70 | 0.16 | 0.03 | 0.722 | O 69% |
| 104 | 12.46 to 12.73 | 0.14 | 0.04 | 0.720 | O 69% |
| 105 | 12.69 to 13.00 | 0.15 | 0.03 | 0.712 | O 69% |
| 106 | 13.00 to 13.16 | 0.19 | 0.01 | 0.703 | O 66% |
| 107 | 13.19 to 13.46 | 0.20 | 0.02 | 0.693 | O 67% |
| 108 | 13.32 to 13.51 | 0.20 | 0.04 | 0.690 | O 69% |
| 109 | 13.54 to 13.69 | 0.18 | 0.01 | 0.683 | O 70% |
| 110 | 13.63 to 13.77 | 0.20 | 0.01 | 0.680 | O 72% |
| 111 | 13.76 to 13.93 | 0.17 | 0.04 | 0.675 | O 73% |
| 112 | 13.83 to 13.97 | 0.16 | 0.03 | 0.673 | O 72% |
| 113 | 13.96 to 14.16 | 0.16 | 0.06 | 0.667 | O 74% |
| 114 | 14.00 to 14.29 | 0.16 | 0.05 | 0.665 | O 75% |
| 115 | 14.21 to 14.37 | 0.21 | 0.06 | 0.659 | O 81% |
| 116 | 14.29 to 14.46 | 0.22 | 0.06 | 0.655 | O 78% |
| 117 | 14.44 to 14.67 | 0.12 | 0.02 | 0.649 | O 82% |
| 118 | 14.51 to 14.77 | 0.12 | 0.02 | 0.644 | O 83% |
| 119 | 14.63 to 14.88 | 0.12 | 0.02 | 0.641 | O 85% |
| 120 | 14.73 to 14.93 | 0.13 | 0.02 | 0.638 | O 85% |
| 121 | 14.80 to 15.12 | 0.13 | 0.04 | 0.634 | O 83% |
| 122 | 14.85 to 15.16 | 0.13 | 0.04 | 0.632 | O 82% |
| 123 | 14.92 to 15.40 | 0.13 | 0.03 | 0.626 | O 79% |
| 124 | 15.00 to 15.46 | 0.14 | 0.03 | 0.623 | O 81% |
| 125 | 15.17 to 15.59 | 0.13 | 0.02 | 0.619 | O 80% |
| 126 | 15.22 to 15.69 | 0.14 | 0.02 | 0.615 | O 81% |
| 127 | 15.35 to 15.81 | 0.17 | 0.04 | 0.611 | O 81% |
| 128 | 15.48 to 16.05 | 0.19 | 0.05 | 0.606 | O 82% |
| 129 | 17.19 to 17.42 | 0.16 | 0.03 | 0.548 | O 70% |
| 130 | 17.22 to 17.45 | 0.16 | 0.03 | 0.546 | O 70% |
| 131 | 17.26 to 17.51 | 0.19 | 0.02 | 0.544 | O 71% |
| 132 | 17.32 to 17.64 | 0.22 | 0.01 | 0.542 | O 71% |
| 133 | 19.50 to 19.61 | 0.15 | 0.00 | 0.469 | O 79% |
| 134 | 19.58 to 19.80 | 0.17 | 0.01 | 0.466 | O 78% |
| 135 | 20.04 to 20.09 | 0.18 | 0.01 | 0.452 | O 82% |
| 136 | 20.09 to 20.32 | 0.19 | 0.00 | 0.447 | O 83% |
| 137 | 20.45 to 21.42 | 0.05 | 0.02 | 0.425 | Si 53% |
| 138 | 21.30 to 21.88 | 0.11 | 0.02 | 0.404 | Si 50% |
| 139 | 21.80 to 22.29 | 0.18 | 0.04 | 0.387 | O 52% |
| 140 | 22.02 to 22.38 | 0.21 | 0.03 | 0.383 | O 53% |
| 141 | 22.30 to 22.49 | 0.20 | 0.03 | 0.377 | O 54% |
| 142 | 22.51 to 22.77 | 0.16 | 0.01 | 0.370 | O 54% |
| 143 | 22.75 to 22.87 | 0.18 | 0.01 | 0.365 | O 58% |
| 144 | 22.79 to 23.12 | 0.19 | 0.01 | 0.362 | O 57% |
| 145 | 26.38 to 26.42 | 0.27 | 0.01 | 0.269 | O 78% |
| 146 | 26.40 to 26.44 | 0.23 | 0.02 | 0.269 | O 78% |
| 147 | 26.44 to 26.46 | 0.25 | 0.02 | 0.268 | O 78% |
| 148 | 26.48 to 26.52 | 0.22 | 0.01 | 0.267 | O 79% |
| 149 | 26.96 to 27.19 | 0.32 | 0.03 | 0.253 | O 71% |
| 150 | 27.14 to 27.22 | 0.30 | 0.02 | 0.251 | O 65% |
| 151 | 27.19 to 27.31 | 0.38 | 0.02 | 0.250 | O 64% |
| 152 | 27.28 to 27.41 | 0.38 | 0.01 | 0.248 | O 65% |
| 153 | 27.40 to 27.60 | 0.36 | 0.02 | 0.244 | O 68% |
| 154 | 27.46 to 27.69 | 0.36 | 0.02 | 0.242 | O 70% |
| 155 | 27.58 to 27.82 | 0.34 | 0.03 | 0.239 | O 72% |
| 156 | 27.71 to 27.92 | 0.34 | 0.02 | 0.237 | O 71% |
| 157 | 27.82 to 28.02 | 0.39 | 0.02 | 0.234 | O 69% |
| 158 | 27.95 to 28.14 | 0.35 | 0.05 | 0.232 | O 71% |
| 159 | 28.10 to 28.50 | 0.30 | 0.03 | 0.226 | O 65% |
| 160 | 28.19 to 28.54 | 0.29 | 0.04 | 0.224 | O 67% |
| 161 | 28.47 to 28.62 | 0.22 | 0.03 | 0.221 | O 74% |
| 162 | 28.52 to 28.69 | 0.23 | 0.03 | 0.220 | O 73% |
| 163 | 28.64 to 28.77 | 0.23 | 0.03 | 0.218 | O 71% |
| 164 | 28.72 to 28.88 | 0.23 | 0.03 | 0.217 | O 71% |
| 165 | 28.77 to 28.94 | 0.27 | 0.03 | 0.215 | O 69% |
| 166 | 28.85 to 29.01 | 0.25 | 0.03 | 0.214 | O 71% |
| 167 | 28.93 to 29.14 | 0.27 | 0.03 | 0.211 | O 66% |
| 168 | 29.04 to 29.30 | 0.24 | 0.04 | 0.209 | O 66% |
| 169 | 29.06 to 29.53 | 0.28 | 0.06 | 0.205 | O 62% |
| 170 | 29.22 to 29.63 | 0.33 | 0.03 | 0.202 | O 59% |
| 171 | 29.55 to 29.79 | 0.35 | 0.04 | 0.199 | O 59% |
| 172 | 29.66 to 29.92 | 0.35 | 0.05 | 0.197 | O 58% |
| 173 | 29.82 to 30.08 | 0.36 | 0.05 | 0.194 | O 58% |
| 174 | 29.94 to 30.19 | 0.35 | 0.03 | 0.192 | O 58% |
| 175 | 30.01 to 30.30 | 0.37 | 0.04 | 0.190 | O 58% |
| 176 | 30.18 to 30.47 | 0.38 | 0.02 | 0.187 | O 57% |
| 177 | 30.31 to 31.13 | 0.33 | 0.04 | 0.180 | O 58% |
| 178 | 30.42 to 31.29 | 0.29 | 0.02 | 0.174 | O 56% |
| 179 | 31.07 to 31.65 | 0.29 | 0.03 | 0.169 | O 57% |
| 180 | 31.45 to 32.26 | 0.30 | 0.02 | 0.162 | O 55% |

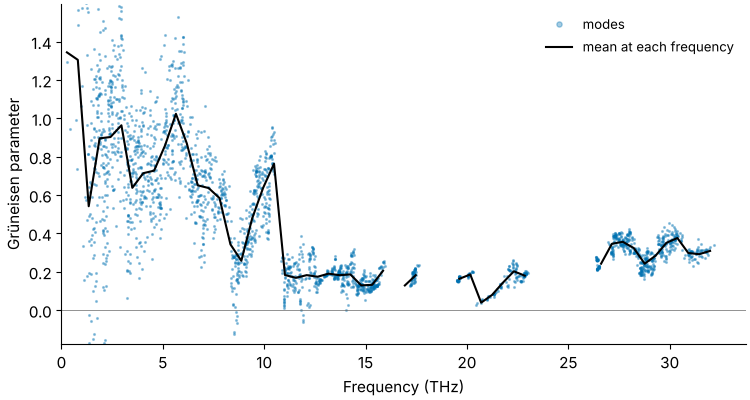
The volume Grüneisen parameters of 2,500 modes of S37 picked at random from the mesh, of which 21 lie outside the plot. A positive one softens as the crystal swells. Modes with a negative one hold 1.5% of the heat capacity at 300 K.

#### Expansion to first order

Warming at a fixed cell builds up a thermal pressure, positive in compression, whose slope with temperature is Σ c·γᵢ/V over the modes, where c is a mode's heat capacity. Letting the cell yield turns that into α = S·Σ c·γ/V. At 300 K, Cv = 2.0834 k per atom and V = 13.995 Å³ per atom, so Cv/V = 2.0553 MPa/K.

| Direction | γ, weighted by heat capacity | Thermal pressure's slope (MPa/K) | α (10⁻⁶/K) |
| --- | --- | --- | --- |
| xx | 0.748 | 1.537 | 6.24 |
| yy | 0.315 | 0.647 | −3.45 |
| zz | 0.607 | 1.248 | 17.90 |
| yz | 0.103 | 0.212 | 25.70 |
| xz | 0.009 | 0.019 | −4.20 |
| xy | 0.008 | 0.017 | −14.05 |

The first three add up to a volume coefficient of 20.7×10⁻⁶/K, and the shears are engineering strains. The tensor's principal values are −11.3, 6.7, 25.2×10⁻⁶/K. Zero-point motion alone swells the static cell by 0.54% in volume. The heat capacity at constant pressure adds T·V·α·C·α, which is 0.0106 k per atom at 300 K.

| T (K) | γ = αBV/Cv | α along a (10⁻⁶/K) | along b | along c | α volume | Volume over the static one (%) | Cp (J/(K mol of atoms)) |
| --- | --- | --- | --- | --- | --- | --- | --- |
| 30 | 0.843 | 0.43 | 0.54 | 0.09 | 3.69 | 0.545 | 1.786 |
| 40 | 0.795 | 0.85 | 0.28 | 0.68 | 5.47 | 0.549 | 2.805 |
| 50 | 0.764 | 1.32 | 0.03 | 1.30 | 7.10 | 0.556 | 3.787 |
| 75 | 0.710 | 2.43 | −0.35 | 2.63 | 10.50 | 0.578 | 6.030 |
| 100 | 0.665 | 3.33 | −0.52 | 3.59 | 13.03 | 0.608 | 8.006 |
| 125 | 0.625 | 4.02 | −0.63 | 4.26 | 14.91 | 0.643 | 9.743 |
| 150 | 0.592 | 4.54 | −0.70 | 4.76 | 16.31 | 0.682 | 11.265 |
| 200 | 0.543 | 5.29 | −0.79 | 5.44 | 18.29 | 0.769 | 13.788 |
| 250 | 0.510 | 5.83 | −0.80 | 5.88 | 19.66 | 0.864 | 15.794 |
| 300 | 0.487 | 6.24 | −0.77 | 6.20 | 20.68 | 0.965 | 17.410 |
| 350 | 0.471 | 6.56 | −0.72 | 6.44 | 21.48 | 1.070 | 18.712 |
| 400 | 0.459 | 6.81 | −0.67 | 6.63 | 22.11 | 1.179 | 19.759 |
| 450 | 0.451 | 7.01 | −0.62 | 6.78 | 22.61 | 1.291 | 20.603 |
| 500 | 0.444 | 7.17 | −0.57 | 6.90 | 23.02 | 1.405 | 21.287 |
| 600 | 0.436 | 7.41 | −0.49 | 7.08 | 23.61 | 1.638 | 22.306 |
| 700 | 0.430 | 7.57 | −0.44 | 7.20 | 24.01 | 1.877 | 23.011 |
| 800 | 0.427 | 7.68 | −0.40 | 7.28 | 24.29 | 2.118 | 23.518 |
| 900 | 0.424 | 7.77 | −0.37 | 7.34 | 24.49 | 2.362 | 23.895 |
| 1000 | 0.422 | 7.83 | −0.34 | 7.38 | 24.64 | 2.608 | 24.187 |

Under 30 K the mesh is too coarse for the few modes that count.

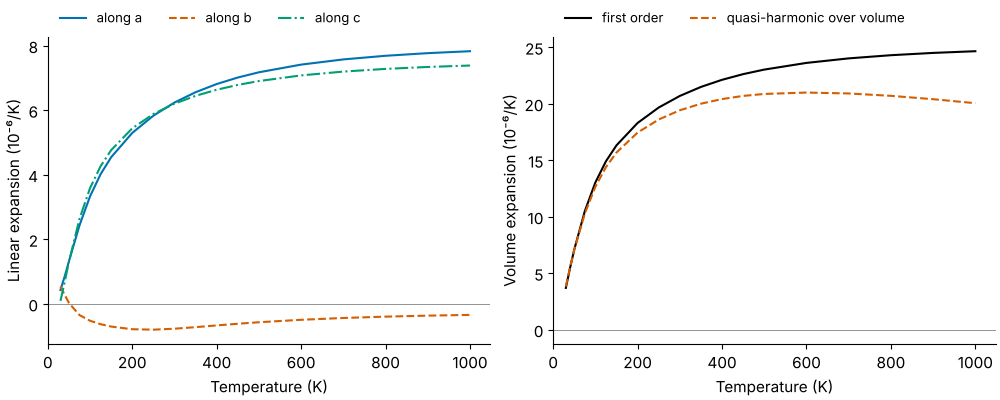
The coefficients of thermal expansion of S37, along the conventional cell's axes to first order (left) and of its volume (right). The quasi-harmonic curve ends where its least free energy leaves the volumes in the fit, or at 1,000 K.

#### The quasi-harmonic approximation over volume

At each of these volumes the cell's shape and the atoms were relaxed in the static potential, and the phonons were calculated again. Energies are in meV per atom, the static one being measured from the static minimum.

| Change (%) | Volume (Å³/atom) | Static energy | Static pressure (GPa) | Lowest mode (THz) | Mean (THz) | Phonons' free energy at 0 K | 300 K | 600 K | 900 K | In the fit |
| --- | --- | --- | --- | --- | --- | --- | --- | --- | --- | --- |
| −3.5 | 13.505 | 2.91 | 2.009 | 0.23 | 13.167 | 81.68 | 52.00 | −31.96 | −150.94 | yes |
| −2.0 | 13.715 | 0.91 | 1.071 | 0.23 | 13.099 | 81.26 | 51.28 | −33.17 | −152.68 | yes |
| −1.0 | 13.855 | 0.22 | 0.510 | 0.23 | 13.057 | 81.00 | 50.83 | −33.92 | −153.76 | yes |
| 0.0 | 13.995 | 0.00 | 0.000 | 0.22 | 13.018 | 80.76 | 50.41 | −34.64 | −154.81 | yes |
| 1.0 | 14.135 | 0.20 | −0.458 | 0.21 | 12.983 | 80.54 | 50.00 | −35.33 | −155.80 | yes |
| 2.0 | 14.275 | 0.79 | −0.864 | 0.20 | 12.951 | 80.34 | 49.64 | −35.96 | −156.71 | yes |
| 3.5 | 14.485 | 2.26 | −1.367 | 0.19 | 12.913 | 80.10 | 49.18 | −36.75 | −157.85 | yes |
| 5.0 | 14.695 | 4.31 | −1.730 | 0.18 | 12.886 | 79.94 | 48.85 | −37.31 | −158.67 | yes |
| 7.0 | 14.975 | 7.60 | −1.982 | 0.18i | 12.873 | 79.86 | 48.64 | −37.67 | −159.19 | no |
| 9.5 | 15.325 | 11.95 | −1.951 | 0.36i | 12.890 | 79.96 | 48.87 | −37.23 | −158.50 | no |

Modes that are imaginary or under 0.1 THz are left out of the sums, and take their entropy with them. So the fit uses the longest run of volumes round the static one in which a real lowest mode keeps a third of its frequency, the share that is left out changes by under 0.05%, the cell relaxed, and the results lie on smooth curves.

The static energy is fitted by a third-order Birch–Murnaghan curve, which gives the calculated pressures within 0.05 GPa, and the phonons' free energy by a parabola, which misses it at 300 K by at most 0.027 meV per atom. Their sum F is least at the equilibrium volume. There B = V·∂²F/∂V², α = (∂s/∂V)/B with s the entropy, and Cp = Cv + T·V·B·α².

| T (K) | Volume (Å³/atom) | B (GPa) | α volume (10⁻⁶/K) | The same to first order | Cp (J/(K mol of atoms)) |
| --- | --- | --- | --- | --- | --- |
| 0 | 14.0667 | 47.9 | 0.0 | 0.0 | 0.000 |
| 50 | 14.0688 | 47.8 | 7.1 | 7.1 | 3.803 |
| 75 | 14.0721 | 47.8 | 10.3 | 10.5 | 6.047 |
| 100 | 14.0760 | 47.7 | 12.7 | 13.0 | 8.020 |
| 125 | 14.0807 | 47.6 | 14.4 | 14.9 | 9.754 |
| 150 | 14.0861 | 47.6 | 15.7 | 16.3 | 11.271 |
| 200 | 14.0980 | 47.4 | 17.4 | 18.3 | 13.784 |
| 250 | 14.1105 | 47.3 | 18.6 | 19.7 | 15.781 |
| 300 | 14.1241 | 47.2 | 19.4 | 20.7 | 17.387 |
| 350 | 14.1378 | 47.2 | 20.0 | 21.5 | 18.678 |
| 400 | 14.1521 | 47.1 | 20.4 | 22.1 | 19.713 |
| 450 | 14.1667 | 47.0 | 20.7 | 22.6 | 20.545 |
| 500 | 14.1815 | 47.0 | 20.9 | 23.0 | 21.216 |
| 600 | 14.2113 | 46.9 | 21.0 | 23.6 | 22.208 |
| 700 | 14.2410 | 46.9 | 20.9 | 24.0 | 22.884 |
| 800 | 14.2707 | 46.9 | 20.7 | 24.3 | 23.360 |
| 900 | 14.3002 | 47.0 | 20.4 | 24.5 | 23.706 |
| 1000 | 14.3290 | 47.1 | 20.0 | 24.6 | 23.965 |

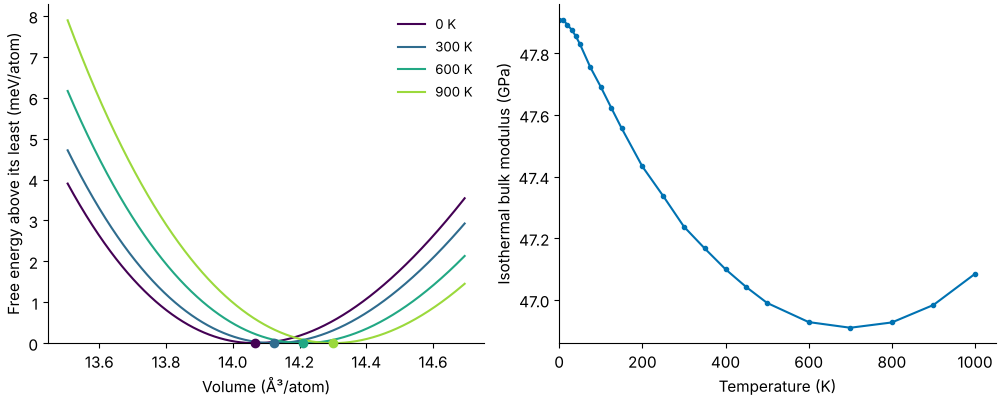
The fitted quasi-harmonic free energy of S37 against volume, each curve measured from its own lowest value, with a dot on each minimum that lies inside the range (left). The bulk modulus is the curvature at the minimum (right).

#### Error bars

The first-order calculation was repeated with a supercell of 1260 atoms, a mesh of 6×4×4 and strains of ±1.0%. Its lowest mode is 0.38 THz. At 300 K the two runs give the following.

| Run | α along a (10⁻⁶/K) | along b | along c | α volume | γ = αBV/Cv | Static B (GPa) | Cp (J/(K mol of atoms)) | Entropy (J/(K mol of atoms)) |
| --- | --- | --- | --- | --- | --- | --- | --- | --- |
| Main | 6.24 | −0.77 | 6.20 | 20.68 | 0.49 | 48.36 | 17.41 | 19.93 |
| Repeated | 6.21 | −0.09 | 6.25 | 21.15 | 0.50 | 48.34 | 17.41 | 19.93 |

The fit over volume was repeated without an outer volume.

| Fit | B (GPa) | α volume (10⁻⁶/K) |
| --- | --- | --- |
| All volumes | 47.24 | 19.42 |
| Without the smallest | 48.09 | 19.38 |
| Without the largest | 47.06 | 19.99 |

| Value | Source | Arithmetic | Change |
| --- | --- | --- | --- |
| Volume expansion, first order (10⁻⁶/K) | supercell, mesh and strain | 21.15 − 20.68 | 0.47 |
| Volume expansion, first order (10⁻⁶/K) | the two theories | 19.42 − 20.68 | −1.26 |
| Volume expansion, quasi-harmonic over volume (10⁻⁶/K) | the two theories | 20.68 − 19.42 | 1.26 |
| Volume expansion, quasi-harmonic over volume (10⁻⁶/K) | the fit's range | 19.99 − 19.42 | 0.57 |
| Grüneisen parameter, αBV/Cv | supercell, mesh and strain | 0.50 − 0.49 | 0.01 |
| Grüneisen parameter, αBV/Cv | the two theories | −1.26 × 0.0235, which is BV/Cv in 10⁶ K | −0.03 |
| Cp (J/(K mol of atoms)) | supercell, mesh and strain | 17.41 − 17.41 | 0.00 |
| Cp (J/(K mol of atoms)) | the expansion's bar | 2 × 1.34/43.20 × 0.09, which is Cp − Cv; 43.20 is the sum of the principal expansions without their signs | 0.01 |
| Vibrational entropy (J/(K mol of atoms)) | supercell, mesh and strain | 19.93 − 19.93 | 0.00 |
| Static bulk modulus (GPa) | supercell, mesh and strain | 48.34 − 48.36 | −0.02 |
| Bulk modulus, quasi-harmonic over volume (GPa) | the fit's range | 48.09 − 47.24 | 0.85 |

A value's bar is the root of the sum of the squares of its changes, and at least one in the last place that is printed.

### The polymorph's values

| At 300 K | Value | Error bar | The bar covers |
| --- | --- | --- | --- |
| Volume expansion, first order (10⁻⁶/K) | 20.7 | ±1.3 | supercell, mesh and strain; the two theories |
| Volume expansion, quasi-harmonic over volume (10⁻⁶/K) | 19.4 | ±1.4 | the two theories; the fit's range |
| Grüneisen parameter, αBV/Cv | 0.49 | ±0.03 | supercell, mesh and strain; the two theories |
| Cp (J/(K mol of atoms)) | 17.41 | ±0.01 | supercell, mesh and strain; the expansion's bar |
| Vibrational entropy (J/(K mol of atoms)) | 19.93 | ±0.01 | supercell, mesh and strain |
| Static bulk modulus (GPa) | 48.4 | ±0.1 | supercell, mesh and strain |
| Bulk modulus, quasi-harmonic over volume (GPa) | 47.2 | ±0.8 | the fit's range |
| Cp (J/(g K)) | 0.382 | ±0.001 | supercell, mesh and strain; the expansion's bar |
| Debye temperature of the hot limit, from the mean square frequency (K) | 996 | not calculated | nothing |

The linear expansion of S37 at 300 K, to first order and in 10⁻⁶/K, is:

| Run | Along a | Along b | Along c | Least principal value | Middle | Greatest |
| --- | --- | --- | --- | --- | --- | --- |
| Main | 6.2 | −0.8 | 6.2 | −11.3 | 6.7 | 25.2 |
| Repeated with other settings | 6.2 | −0.1 | 6.3 | −11.3 | 6.7 | 25.7 |

As a test, six supercells were drawn from the harmonic phonons' own distribution of displacements, with zero-point motion. This is the rms force that the harmonic constants miss in them, as a share of the whole, at the first of 100, 300 and 600 K where it passes 40%. The test's supercell is smaller than the phonons', and has harmonic constants of its own. A large share need not shift an element's mean frequency much.

| T (K) | All atoms of S37 | O | Si | Sr | Cd | Pb |
| --- | --- | --- | --- | --- | --- | --- |
| 600 | 27% | 27% | 23% | 33% | 33% | 44% |

No bar covers anharmonicity beyond the quasi-harmonic level or the functional's error. For Pb in S37 44% of the rms force isn't harmonic at 600 K, so that element's motion is rough from there. No separate long-range electric term is added to the phonons, so the splitting of longitudinal from transverse optical modes is missing at Γ and rough near it. Values above room temperature assume that the phase survives.

## Inelastic neutron scattering of polymorph S37

The phonons here are calculated in the learned interatomic potential that was used for the structure search.

A neutron that creates a phonon loses that phonon's energy, so the scattering at each momentum transfer Q maps the spectrum. For one mode of angular frequency ω and eigenvector e, the strength is |Σ b·exp(−Q·U·Q/2)·(Q·e)/√m|²·(n + 1)·ħ/(2ω). Σ runs over the primitive cell's N atoms, b is the natural element's coherent scattering length in pymatgen's table, U the atom's mean square displacement, m its mass and n the mode's occupation. The dynamical matrix is taken at Q with the atoms' positions in its phases, so e already holds the phase factor through which the atoms interfere. S(Q, E) is the sum of the strengths in an energy bin, averaged over the directions of Q, and divided by N and by the bin's width. Modes under 0.1 THz are left out.

### Polymorph S37

The phonons are the learned potential's, from a supercell of 3120 atoms. In each of 40 shells of Q, 0.25 1/Å thick, 100 vectors were drawn at random. The table gives S(Q, E) in thousandths of fm² per meV and atom, averaged over ranges of Q in 1/Å. Empty rows are skipped. Below the optical modes the scattering comes from few of the vectors, and is the least sure. Warming fills the low modes, but its thermal factor also weakens every one-phonon line, so the warm spectrum can lie under the cold one at high energies.

| Energy (meV) | 20 K, Q 0 to 2 | 20 K, Q 2 to 4 | 20 K, Q 4 to 6 | 20 K, Q 6 to 8 | 20 K, Q 8 to 10 | 300 K, Q 2 to 10 |
| --- | --- | --- | --- | --- | --- | --- |
| 0.0 to 2.6 | 0.2 | 7.6 | 9.9 | 39.7 | 56.2 | 194.7 |
| 2.6 to 5.2 | 1.3 | 13.1 | 37.1 | 72.4 | 102.5 | 235.6 |
| 5.2 to 7.9 | 2.9 | 27.9 | 81.1 | 135.5 | 223.3 | 338.6 |
| 7.9 to 10.5 | 2.2 | 23.0 | 60.5 | 102.5 | 176.2 | 202.8 |
| 10.5 to 13.1 | 1.7 | 17.6 | 48.1 | 81.8 | 131.4 | 128.2 |
| 13.1 to 15.7 | 1.9 | 18.2 | 49.9 | 79.6 | 135.6 | 112.8 |
| 15.7 to 18.3 | 2.0 | 18.7 | 51.6 | 89.8 | 135.8 | 105.6 |
| 18.3 to 20.9 | 1.8 | 14.5 | 40.8 | 68.5 | 111.1 | 75.4 |
| 20.9 to 23.6 | 2.1 | 16.4 | 48.5 | 76.3 | 123.4 | 80.2 |
| 23.6 to 26.2 | 1.4 | 11.4 | 34.8 | 51.8 | 91.2 | 54.1 |
| 26.2 to 28.8 | 1.6 | 11.7 | 34.2 | 58.2 | 87.3 | 51.5 |
| 28.8 to 31.4 | 1.2 | 10.3 | 27.6 | 46.6 | 73.5 | 40.5 |
| 31.4 to 34.0 | 1.0 | 7.9 | 21.2 | 35.4 | 53.8 | 29.0 |
| 34.0 to 36.7 | 1.2 | 10.2 | 28.1 | 49.0 | 69.7 | 36.4 |
| 36.7 to 39.3 | 1.7 | 13.6 | 39.4 | 65.2 | 96.1 | 48.9 |
| 39.3 to 41.9 | 1.2 | 10.3 | 27.6 | 47.2 | 70.4 | 35.0 |
| 41.9 to 44.5 | 1.0 | 6.1 | 17.7 | 29.9 | 41.6 | 21.1 |
| 44.5 to 47.1 | 0.9 | 5.4 | 17.7 | 28.1 | 44.7 | 20.4 |
| 47.1 to 49.7 | 0.9 | 5.3 | 14.3 | 23.6 | 38.5 | 17.3 |
| 49.7 to 52.4 | 0.9 | 5.3 | 14.0 | 24.6 | 38.4 | 17.1 |
| 52.4 to 55.0 | 0.4 | 2.9 | 9.0 | 14.2 | 24.0 | 10.2 |
| 55.0 to 57.6 | 0.8 | 5.7 | 17.3 | 28.5 | 43.7 | 19.0 |
| 57.6 to 60.2 | 0.9 | 5.2 | 14.4 | 25.4 | 42.0 | 17.1 |
| 60.2 to 62.8 | 1.3 | 7.0 | 19.7 | 33.8 | 52.9 | 21.7 |
| 62.8 to 65.5 | 1.0 | 5.3 | 14.5 | 23.9 | 37.6 | 15.5 |
| 65.5 to 68.1 | 0.1 | 0.3 | 1.0 | 1.6 | 2.3 | 1.0 |
| 70.7 to 73.3 | 0.6 | 2.8 | 10.3 | 15.5 | 27.8 | 10.9 |
| 78.5 to 81.2 | 0.4 | 1.0 | 3.1 | 5.8 | 8.8 | 3.5 |
| 81.2 to 83.8 | 0.6 | 1.9 | 4.8 | 9.2 | 14.9 | 5.8 |
| 83.8 to 86.4 | 0.1 | 0.5 | 1.3 | 2.6 | 3.8 | 1.5 |
| 86.4 to 89.0 | 0.1 | 0.6 | 1.3 | 2.9 | 3.8 | 1.6 |
| 89.0 to 91.6 | 0.1 | 0.9 | 2.2 | 4.2 | 5.8 | 2.5 |
| 91.6 to 94.2 | 0.3 | 2.2 | 4.8 | 9.6 | 14.1 | 5.9 |
| 94.2 to 96.9 | 0.2 | 1.1 | 2.7 | 5.3 | 7.7 | 3.2 |
| 107.3 to 110.0 | 0.4 | 3.2 | 6.1 | 13.0 | 16.7 | 7.3 |
| 110.0 to 112.6 | 0.3 | 1.6 | 3.4 | 7.4 | 9.5 | 4.1 |
| 112.6 to 115.2 | 0.6 | 3.4 | 7.3 | 15.8 | 20.6 | 8.9 |
| 115.2 to 117.8 | 0.5 | 2.6 | 5.1 | 11.2 | 14.3 | 6.2 |
| 117.8 to 120.4 | 0.8 | 5.0 | 9.7 | 21.8 | 27.4 | 11.9 |
| 120.4 to 123.0 | 0.3 | 2.4 | 4.5 | 10.5 | 12.7 | 5.7 |
| 123.0 to 125.7 | 0.4 | 2.7 | 4.5 | 11.3 | 13.9 | 6.1 |
| 125.7 to 128.3 | 0.1 | 0.9 | 1.5 | 4.0 | 4.8 | 2.1 |
| 128.3 to 130.9 | 0.1 | 1.0 | 1.9 | 4.8 | 6.0 | 2.6 |
| 130.9 to 133.5 | 0.0 | 0.4 | 0.7 | 1.8 | 2.2 | 0.9 |

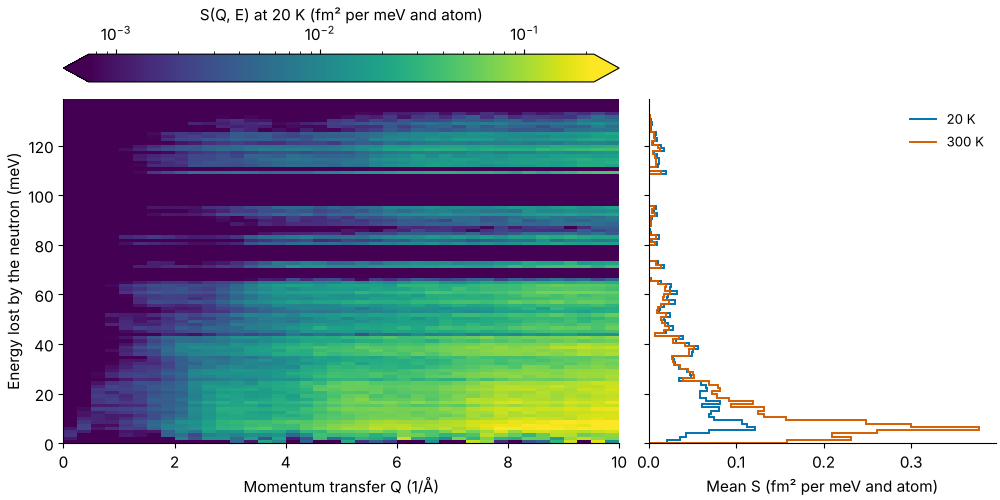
The coherent one-phonon scattering by a powder of S37 at 20 K (left, on a logarithmic scale), and its mean over Q from 2 to 10 1/Å at two temperatures (right). The speckle comes from sampling 100 vectors in each shell of Q.

These are the peaks of the mean spectrum at 20 K. A peak is a bin, 1.31 meV wide, that stands over three combined standard errors above the dip between it and any higher one. The search starts after the first bin that lies wholly above 0.1 THz, and at most the ten highest are listed.

| Energy (meV) | THz | S (fm² per meV and atom) | Standard error of S over ten batches of directions |
| --- | --- | --- | --- |
| 5.9 | 1.42 | 0.1218 | ±0.0021 |
| 13.7 | 3.32 | 0.0809 | ±0.0013 |
| 16.4 | 3.96 | 0.0818 | ±0.0017 |
| 21.6 | 5.22 | 0.0663 | ±0.0011 |
| 26.8 | 6.49 | 0.0480 | ±0.0009 |
| 38.6 | 9.34 | 0.0566 | ±0.0009 |
| 42.5 | 10.29 | 0.0398 | ±0.0006 |
| 46.5 | 11.24 | 0.0278 | ±0.0007 |
| 56.9 | 13.77 | 0.0299 | ±0.0004 |
| 60.9 | 14.72 | 0.0324 | ±0.0005 |

### Limits

As a test, six supercells were drawn from the harmonic phonons' own distribution of displacements, with zero-point motion. This is the rms force that the harmonic constants miss in them, as a share of the whole, at the first of 100, 300 and 600 K where it passes 40%. The test's supercell is smaller than the phonons', and has harmonic constants of its own. A large share need not shift an element's mean frequency much.

| T (K) | All atoms of S37 | O | Si | Sr | Cd | Pb |
| --- | --- | --- | --- | --- | --- | --- |
| 600 | 27% | 27% | 23% | 33% | 33% | 44% |

The bars cover the sampling alone. Incoherent scattering, absorption, scattering by several phonons and the modes' widths are left out, as is which Q and E an instrument can reach. For Pb in S37 44% of the rms force isn't harmonic at 600 K, so that element's motion is rough from there. No separate long-range electric term is added to the phonons, so the splitting of longitudinal from transverse optical modes is missing at Γ and rough near it. Neutrons are strongly absorbed by natural Cd, and that absorption is left out. The scattering length of Cd is complex and depends on energy, and one real number is used for it.

## Powder patterns and thermal motion of polymorph S37

DFT here is VASP in r²SCAN+rVV10.

The phonons here are calculated in the learned interatomic potential that was used for the structure search.

A powder pattern is how a laboratory would recognise the phase. The lines' places follow from the cell by Bragg's law, λ = 2d sin θ, and their strengths from the structure factor F = Σ f·exp(−2π² g·U·g)·exp(2πi g·r), summed over the atoms. Here g is the reciprocal vector of length 1/d, r an atom's place, U its tensor of mean square displacements, and f its scattering strength. For X-rays f starts at the atomic number and falls with sin θ/λ, and for neutrons it's a fixed length, which doesn't grow with the atomic number. Both come from standard tables for neutral, natural atoms. The wavelength is set to λ = 1.5406 Å (copper Kα₁) throughout.

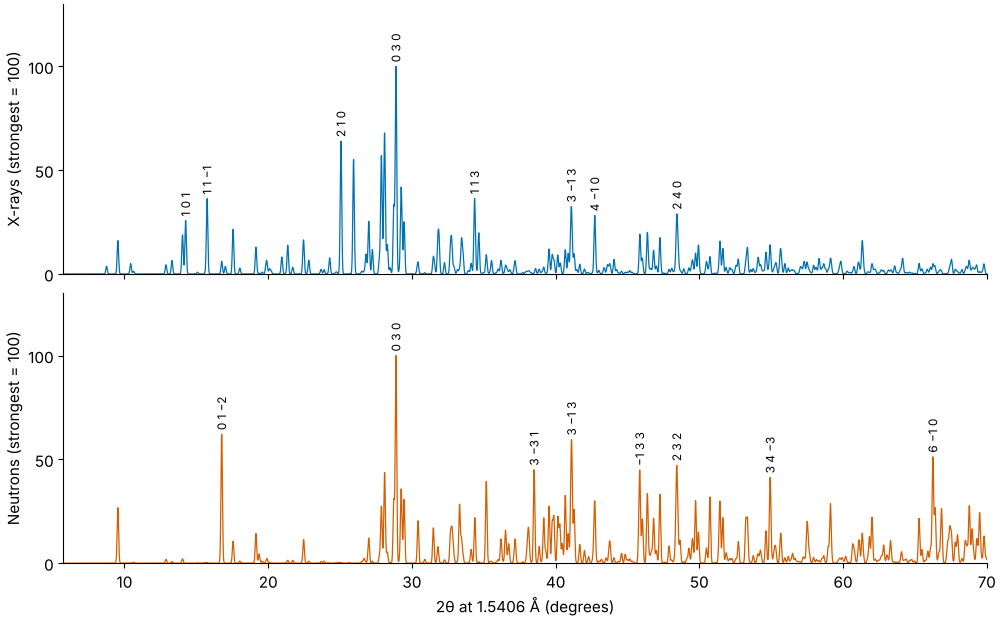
The calculated powder pattern of S37, for X-rays (top) and neutrons (bottom). Lines are given a full width of 0.12°, and some strong peaks are labelled, in the conventional cell of S37, by the reflection that adds the most at their top.

### Polymorph S37

DFT's static cell, in P-1, has a = 8.438, b = 10.054 and c = 10.758 Å, with α = 110.9°, β = 90.2° and γ = 99.8°. The thermal strain comes from the learned potential's phonons in twelve strained cells. To first order it is the elastic compliance times Σ E·γ/V, where E is a mode's energy with its zero-point part, γ its Grüneisen tensor and V the volume. At 300 K that gives 0.32%, 0.02% and 0.29% along a, b and c. The cell then has a = 8.465, b = 10.056 and c = 10.789 Å, with α = 110.3°, β = 90.2° and γ = 100.1°, which is 1.0% larger in volume. The fractional coordinates are left as DFT's.

#### Thermal motion

An atom of mass m has U = Σ E·e·e*/(m·ω²), averaged over the mesh's wave vectors and summed over the branches, where E is a mode's energy with its zero-point part and e the atom's part of its eigenvector. These come from the learned potential's harmonic phonons, on a mesh of 8×6×6. A finite mesh misses a little of the longest waves' motion. At 300 K the distinct sites have the following, in Å², with B = 8π²U for the mean.

| Element and Wyckoff letter | x | y | z | Least U | Middle | Greatest | Mean U | B |
| --- | --- | --- | --- | --- | --- | --- | --- | --- |
| O i | 0.1749 | 0.6323 | 0.3691 | 0.0061 | 0.0077 | 0.0143 | 0.0093 | 0.74 |
| O i | 0.9993 | 0.3642 | 0.1264 | 0.0056 | 0.0120 | 0.0131 | 0.0102 | 0.81 |
| O i | 0.5018 | 0.6289 | 0.3919 | 0.0054 | 0.0097 | 0.0127 | 0.0093 | 0.73 |
| O i | 0.7670 | 0.0857 | 0.1625 | 0.0061 | 0.0090 | 0.0102 | 0.0084 | 0.67 |
| O i | 0.8494 | 0.6247 | 0.3868 | 0.0053 | 0.0095 | 0.0116 | 0.0088 | 0.70 |
| O i | 0.3231 | 0.3640 | 0.1430 | 0.0067 | 0.0074 | 0.0141 | 0.0094 | 0.74 |
| O i | 0.8872 | 0.7439 | 0.7123 | 0.0076 | 0.0095 | 0.0151 | 0.0107 | 0.85 |
| O i | 0.6445 | 0.3696 | 0.1332 | 0.0054 | 0.0112 | 0.0130 | 0.0099 | 0.78 |
| O i | 0.8784 | 0.8804 | 0.9729 | 0.0068 | 0.0073 | 0.0189 | 0.0110 | 0.87 |
| O i | 0.0675 | 0.8715 | 0.4927 | 0.0062 | 0.0073 | 0.0139 | 0.0091 | 0.72 |
| O i | 0.2338 | 0.9144 | 0.0923 | 0.0065 | 0.0097 | 0.0111 | 0.0091 | 0.72 |
| O i | 0.4885 | 0.2538 | 0.2890 | 0.0078 | 0.0098 | 0.0161 | 0.0112 | 0.89 |
| O i | 0.6057 | 0.2565 | 0.7653 | 0.0076 | 0.0096 | 0.0132 | 0.0102 | 0.80 |
| O i | 0.0020 | 0.7407 | 0.2288 | 0.0075 | 0.0097 | 0.0141 | 0.0104 | 0.82 |
| O i | 0.7336 | 0.9069 | 0.3366 | 0.0060 | 0.0096 | 0.0101 | 0.0086 | 0.68 |
| O i | 0.4284 | 0.1207 | 0.0275 | 0.0063 | 0.0077 | 0.0187 | 0.0109 | 0.86 |
| O i | 0.3766 | 0.8724 | 0.4967 | 0.0064 | 0.0071 | 0.0141 | 0.0092 | 0.73 |
| O i | 0.7405 | 0.9497 | 0.6027 | 0.0065 | 0.0091 | 0.0109 | 0.0088 | 0.69 |
| Si i | 0.3638 | 0.7136 | 0.3718 | 0.0048 | 0.0069 | 0.0080 | 0.0065 | 0.52 |
| Si i | 0.0200 | 0.7134 | 0.3668 | 0.0048 | 0.0066 | 0.0076 | 0.0063 | 0.50 |
| Si i | 0.7482 | 0.9949 | 0.0052 | 0.0055 | 0.0062 | 0.0066 | 0.0061 | 0.48 |
| Si i | 0.1376 | 0.2821 | 0.1486 | 0.0050 | 0.0069 | 0.0088 | 0.0069 | 0.54 |
| Si i | 0.4741 | 0.2814 | 0.1514 | 0.0049 | 0.0066 | 0.0089 | 0.0068 | 0.54 |
| Si i | 0.2448 | 0.9832 | 0.5116 | 0.0056 | 0.0061 | 0.0062 | 0.0060 | 0.47 |
| Sr i | 0.4948 | 0.9949 | 0.2469 | 0.0069 | 0.0076 | 0.0100 | 0.0082 | 0.64 |
| Sr i | 0.9966 | 0.0070 | 0.7558 | 0.0070 | 0.0077 | 0.0103 | 0.0083 | 0.66 |
| Cd i | 0.6907 | 0.7035 | 0.5596 | 0.0065 | 0.0077 | 0.0120 | 0.0088 | 0.69 |
| Pb i | 0.8257 | 0.3415 | 0.2977 | 0.0087 | 0.0093 | 0.0103 | 0.0095 | 0.75 |
| Pb i | 0.6666 | 0.6499 | 0.2161 | 0.0078 | 0.0097 | 0.0105 | 0.0093 | 0.73 |
| Pb i | 0.8213 | 0.3484 | 0.9401 | 0.0081 | 0.0082 | 0.0137 | 0.0100 | 0.79 |

| T (K) | Mean U of O | Mean U of Si | Mean U of Sr | Mean U of Cd | Mean U of Pb |
| --- | --- | --- | --- | --- | --- |
| 0 | 0.0034 | 0.0018 | 0.0017 | 0.0015 | 0.0012 |
| 100 | 0.0046 | 0.0029 | 0.0031 | 0.0032 | 0.0034 |
| 200 | 0.0070 | 0.0046 | 0.0056 | 0.0059 | 0.0064 |
| 300 | 0.0097 | 0.0064 | 0.0082 | 0.0088 | 0.0096 |
| 400 | 0.0125 | 0.0084 | 0.0109 | 0.0116 | 0.0127 |
| 600 | 0.0183 | 0.0123 | 0.0162 | 0.0173 | 0.0191 |
| 900 | 0.0271 | 0.0182 | 0.0243 | 0.0259 | 0.0286 |

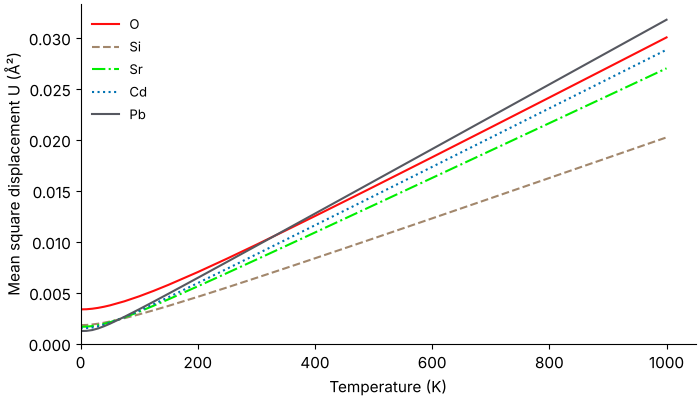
The harmonic mean square displacement along one direction in S37, averaged over directions and over each element's atoms. What remains at 0 K is zero-point motion.

#### The strongest X-ray line, worked through

For 0 3 0, d = 3.0879 Å, so 2θ = 28.89° and sin θ/λ = 0.1619 per Å. Each element's sum is over its atoms in the calculated cell of 60, and holds their phases and thermal factors.

| Element | f (electrons) | Sum, real part | Imaginary part |
| --- | --- | --- | --- |
| O | 6.27 | 5.318 | 0.000 |
| Si | 10.48 | 8.568 | 0.000 |
| Sr | 31.64 | 3.907 | 0.000 |
| Cd | 41.21 | 1.501 | 0.000 |
| Pb | 72.64 | 5.674 | 0.000 |

Adding f times each sum gives |F| = 720.7 electrons. The line's strength is |F|² times the number of equivalent reflections, 2, times the Lorentz and polarisation factor (1 + cos²2θ)/(sin²θ·cos θ) = 29.3. Neutrons have the same form without the factor 1 + cos²2θ.

#### Lines

From 2θ = 3.1° to 70°, 357 distinct reflections reach 1% of the strongest for X-rays or for neutrons. These are the 150 strongest. Reflections that overlap are listed apart.

| h k l | d (Å) | 2θ (°) | Equivalents | X-ray F (electrons) | X-ray strength (strongest = 100) | Neutron F (fm) | Neutron strength (strongest = 100) |
| --- | --- | --- | --- | --- | --- | --- | --- |
| 0 1 0 | 9.2638 | 9.54 | 2 | 92.7 | 16.2 | 27.1 | 26.8 |
| 0 1 −1 | 8.4753 | 10.43 | 2 | 56.8 | 5.1 | 1.7 | 0.1 |
| 1 0 −1 | 6.6500 | 13.30 | 2 | 82.4 | 6.5 | 6.5 | 0.8 |
| 1 −1 1 | 6.3044 | 14.04 | 2 | 148.4 | 18.9 | 11.2 | 2.1 |
| 1 0 1 | 6.2077 | 14.26 | 2 | 176.1 | 25.9 | 0.0 | 0.0 |
| 1 1 −1 | 5.6233 | 15.75 | 2 | 231.6 | 36.5 | 4.9 | 0.3 |
| 0 1 −2 | 5.2842 | 16.76 | 2 | 100.9 | 6.1 | 72.1 | 62.4 |
| 0 0 2 | 5.0479 | 17.55 | 2 | 199.2 | 21.6 | 31.1 | 10.6 |
| 0 2 0 | 4.6319 | 19.15 | 2 | 169.0 | 13.0 | 39.4 | 14.4 |
| 0 2 −2 | 4.2376 | 20.95 | 2 | 147.5 | 8.2 | 3.0 | 0.1 |
| 2 0 0 | 4.1565 | 21.36 | 2 | 195.6 | 13.9 | 13.6 | 1.4 |
| 1 2 −1 | 3.9547 | 22.46 | 2 | 205.6 | 13.8 | 40.1 | 10.9 |
| 0 1 2 | 3.8931 | 22.82 | 2 | 145.1 | 6.7 | 12.0 | 0.9 |
| −1 2 1 | 3.6636 | 24.28 | 2 | 167.3 | 7.8 | 1.8 | 0.0 |
| 2 1 0 | 3.5503 | 25.06 | 2 | 497.5 | 64.4 | 7.9 | 0.3 |
| 2 −2 0 | 3.4322 | 25.94 | 2 | 479.0 | 55.5 | 0.6 | 0.0 |
| 2 −1 2 | 3.3229 | 26.81 | 2 | 178.8 | 7.2 | 4.1 | 0.1 |
| 1 1 −3 | 3.3025 | 26.98 | 2 | 204.9 | 9.3 | 34.5 | 5.7 |
| 1 −1 3 | 3.2987 | 27.01 | 2 | 278.5 | 17.2 | 38.4 | 7.0 |
| 1 −3 1 | 3.2704 | 27.25 | 2 | 232.6 | 11.8 | 14.2 | 0.9 |
| 2 1 −2 | 3.2138 | 27.74 | 2 | 180.9 | 6.9 | 26.5 | 3.2 |
| 1 0 −3 | 3.1983 | 27.87 | 2 | 523.6 | 57.0 | 77.1 | 26.7 |
| 0 3 −2 | 3.1803 | 28.03 | 2 | 244.7 | 12.3 | 26.5 | 3.1 |
| 1 −2 3 | 3.1729 | 28.10 | 2 | 553.6 | 62.6 | 98.0 | 42.4 |
| 2 −2 2 | 3.1522 | 28.29 | 2 | 261.1 | 13.7 | 34.1 | 5.1 |
| 2 0 2 | 3.1039 | 28.74 | 2 | 407.8 | 32.4 | 83.9 | 29.8 |
| 0 3 0 | 3.0879 | 28.89 | 2 | 720.7 | 100.0 | 154.5 | 100.0 |
| −2 1 2 | 3.0516 | 29.24 | 2 | 431.5 | 34.9 | 86.1 | 30.3 |
| 1 0 3 | 3.0461 | 29.30 | 2 | 247.5 | 11.4 | 46.8 | 8.9 |
| 1 2 −3 | 3.0300 | 29.46 | 2 | 369.4 | 25.2 | 87.3 | 30.8 |
| 0 2 2 | 2.9358 | 30.42 | 2 | 176.1 | 5.3 | 73.5 | 20.5 |
| 2 2 0 | 2.8387 | 31.49 | 2 | 200.9 | 6.5 | 68.9 | 16.9 |
| 2 2 −2 | 2.8117 | 31.80 | 2 | 303.5 | 14.4 | 47.4 | 7.8 |
| −1 1 3 | 2.8045 | 31.88 | 2 | 313.8 | 15.3 | 10.1 | 0.4 |
| 1 −3 3 | 2.7727 | 32.26 | 2 | 179.4 | 4.9 | 19.1 | 1.2 |
| 2 −3 0 | 2.7384 | 32.67 | 2 | 274.4 | 11.1 | 61.4 | 12.5 |
| 2 −3 2 | 2.7316 | 32.76 | 2 | 291.4 | 12.5 | 50.6 | 8.5 |
| 3 −1 1 | 2.7271 | 32.81 | 2 | 113.9 | 1.9 | 52.9 | 9.2 |
| 0 1 −4 | 2.6874 | 33.31 | 2 | 127.6 | 2.3 | 93.6 | 28.1 |
| −3 1 1 | 2.6771 | 33.45 | 2 | 334.8 | 15.7 | 59.1 | 11.1 |
| 2 1 2 | 2.6694 | 33.54 | 2 | 261.5 | 9.5 | 34.4 | 3.8 |
| 3 0 1 | 2.6257 | 34.12 | 2 | 194.9 | 5.1 | 46.5 | 6.6 |
| 1 1 3 | 2.6086 | 34.35 | 2 | 431.3 | 24.7 | 5.1 | 0.1 |
| 3 −2 1 | 2.6067 | 34.38 | 2 | 298.8 | 11.8 | 84.7 | 21.7 |
| 1 3 −3 | 2.5866 | 34.65 | 2 | 391.8 | 20.0 | 15.6 | 0.7 |
| 3 1 −1 | 2.5495 | 35.17 | 2 | 271.0 | 9.2 | 116.7 | 39.5 |
| 0 0 4 | 2.5240 | 35.54 | 2 | 216.7 | 5.8 | 12.3 | 0.4 |
| 1 −4 1 | 2.4798 | 36.20 | 2 | 225.1 | 6.0 | 65.0 | 11.6 |
| 0 4 −2 | 2.4592 | 36.51 | 2 | 179.4 | 3.7 | 75.7 | 15.5 |
| −3 2 1 | 2.4446 | 36.73 | 2 | 71.8 | 0.6 | 58.2 | 9.1 |
| 0 3 −4 | 2.4158 | 37.19 | 2 | 218.1 | 5.3 | 62.8 | 10.3 |
| 3 1 1 | 2.3640 | 38.03 | 2 | 98.8 | 1.0 | 56.4 | 8.0 |
| 2 3 −2 | 2.3605 | 38.09 | 2 | 2.9 | 0.0 | 46.7 | 5.5 |
| −1 2 3 | 2.3582 | 38.13 | 2 | 72.8 | 0.6 | 59.7 | 8.9 |
| 3 −3 1 | 2.3364 | 38.50 | 2 | 46.4 | 0.2 | 135.5 | 45.2 |
| 0 4 0 | 2.3159 | 38.85 | 2 | 150.7 | 2.3 | 57.8 | 8.1 |
| 0 3 2 | 2.2980 | 39.17 | 2 | 182.6 | 3.3 | 95.6 | 21.8 |
| 2 −4 2 | 2.2899 | 39.31 | 2 | 39.9 | 0.2 | 49.5 | 5.8 |
| 2 1 −4 | 2.2775 | 39.54 | 2 | 348.4 | 11.8 | 108.2 | 27.4 |
| 2 −2 4 | 2.2653 | 39.76 | 2 | 305.9 | 9.0 | 90.0 | 18.8 |
| 3 2 −1 | 2.2590 | 39.88 | 2 | 204.6 | 4.0 | 90.2 | 18.8 |
| 1 4 −1 | 2.2446 | 40.14 | 2 | 294.5 | 8.2 | 75.0 | 12.8 |
| 0 1 4 | 2.2428 | 40.17 | 2 | 115.0 | 1.2 | 67.6 | 10.4 |
| 2 −1 4 | 2.2367 | 40.29 | 2 | 64.1 | 0.4 | 84.2 | 16.1 |
| 2 2 2 | 2.2351 | 40.32 | 2 | 225.6 | 4.7 | 31.1 | 2.2 |
| 2 0 −4 | 2.2277 | 40.46 | 2 | 6.3 | 0.0 | 64.3 | 9.3 |
| 3 0 −3 | 2.2167 | 40.67 | 2 | 357.4 | 11.7 | 121.1 | 32.7 |
| 3 −2 3 | 2.2059 | 40.88 | 2 | 313.3 | 8.9 | 74.0 | 12.1 |
| 3 1 −3 | 2.1967 | 41.06 | 2 | 462.1 | 19.1 | 105.7 | 24.5 |
| 3 −1 3 | 2.1933 | 41.12 | 2 | 482.7 | 20.8 | 145.5 | 46.3 |
| 1 2 3 | 2.1851 | 41.28 | 2 | 330.0 | 9.6 | 108.9 | 25.7 |
| 1 4 −3 | 2.1652 | 41.68 | 2 | 221.8 | 4.3 | 62.6 | 8.4 |
| 0 2 −5 | 2.1493 | 42.00 | 2 | 167.6 | 2.4 | 53.9 | 6.1 |
| 4 −1 0 | 2.1149 | 42.72 | 2 | 572.9 | 26.9 | 115.8 | 27.4 |
| 3 2 −3 | 2.0660 | 43.78 | 2 | 209.3 | 3.4 | 63.7 | 8.0 |
| 1 −1 5 | 2.0536 | 44.06 | 2 | 294.0 | 6.6 | 27.0 | 1.4 |
| 3 −4 1 | 2.0306 | 44.59 | 2 | 132.8 | 1.3 | 49.7 | 4.7 |
| 0 5 −2 | 1.9797 | 45.80 | 2 | 55.1 | 0.2 | 67.5 | 8.2 |
| 2 4 −2 | 1.9773 | 45.85 | 2 | 250.2 | 4.4 | 91.9 | 15.2 |
| −1 3 3 | 1.9772 | 45.86 | 2 | 458.0 | 14.6 | 115.3 | 24.0 |
| 4 0 −2 | 1.9710 | 46.01 | 2 | 284.6 | 5.6 | 69.2 | 8.6 |
| 1 3 −5 | 1.9693 | 46.05 | 2 | 159.7 | 1.8 | 87.6 | 13.7 |
| 4 −1 2 | 1.9571 | 46.36 | 2 | 262.1 | 4.7 | 76.4 | 10.4 |
| 4 −2 2 | 1.9561 | 46.38 | 2 | 236.0 | 3.8 | 56.3 | 5.6 |
| 1 −5 3 | 1.9557 | 46.39 | 2 | 410.4 | 11.4 | 90.0 | 14.3 |
| −3 2 3 | 1.9390 | 46.81 | 2 | 399.6 | 10.6 | 109.3 | 20.8 |
| 1 0 5 | 1.9314 | 47.01 | 2 | 237.0 | 3.7 | 57.0 | 5.6 |
| 3 −4 3 | 1.9221 | 47.25 | 2 | 423.3 | 11.7 | 104.5 | 18.7 |
| 2 −5 2 | 1.9220 | 47.25 | 2 | 286.2 | 5.3 | 91.0 | 14.2 |
| 4 −3 0 | 1.8980 | 47.89 | 2 | 95.5 | 0.6 | 61.9 | 6.4 |
| 3 1 3 | 1.8814 | 48.34 | 2 | 207.6 | 2.7 | 65.4 | 7.1 |
| 2 3 2 | 1.8787 | 48.41 | 2 | 378.4 | 8.8 | 121.9 | 24.5 |
| 2 4 0 | 1.8780 | 48.43 | 2 | 466.4 | 13.4 | 95.7 | 15.1 |
| 1 −4 5 | 1.8762 | 48.48 | 2 | 299.9 | 5.5 | 83.2 | 11.4 |
| 0 4 2 | 1.8698 | 48.66 | 2 | 90.3 | 0.5 | 80.1 | 10.5 |
| −3 4 1 | 1.8479 | 49.27 | 2 | 222.4 | 2.9 | 66.9 | 7.2 |
| 1 3 3 | 1.8404 | 49.48 | 2 | 175.5 | 1.8 | 55.1 | 4.8 |
| −1 1 5 | 1.8385 | 49.54 | 2 | 293.4 | 5.0 | 73.7 | 8.6 |
| −2 4 2 | 1.8318 | 49.73 | 2 | 415.4 | 10.0 | 138.6 | 30.2 |
| 2 −5 0 | 1.8252 | 49.93 | 2 | 434.8 | 10.9 | 84.9 | 11.3 |
| 2 4 −4 | 1.8063 | 50.48 | 2 | 286.5 | 4.6 | 59.3 | 5.4 |
| 0 2 −6 | 1.7981 | 50.73 | 2 | 389.3 | 8.4 | 145.0 | 32.0 |
| 3 3 1 | 1.7771 | 51.37 | 2 | 105.8 | 0.6 | 71.4 | 7.6 |
| 4 2 0 | 1.7752 | 51.43 | 2 | 534.4 | 15.3 | 131.3 | 25.7 |
| 0 1 −6 | 1.7689 | 51.63 | 2 | 404.0 | 8.7 | 112.1 | 18.6 |
| −3 3 3 | 1.7351 | 52.71 | 2 | 327.1 | 5.4 | 82.9 | 9.8 |
| 3 −5 3 | 1.7195 | 53.23 | 2 | 353.9 | 6.2 | 117.8 | 19.5 |
| 4 −4 0 | 1.7161 | 53.34 | 2 | 496.5 | 12.2 | 118.5 | 19.7 |
| 3 4 −1 | 1.6900 | 54.23 | 2 | 177.8 | 1.5 | 60.2 | 5.0 |
| 3 2 3 | 1.6788 | 54.62 | 2 | 365.8 | 6.3 | 92.2 | 11.5 |
| 3 4 −3 | 1.6707 | 54.91 | 2 | 430.5 | 8.6 | 131.7 | 23.2 |
| 0 4 −6 | 1.6698 | 54.94 | 2 | 332.1 | 5.1 | 118.4 | 18.8 |
| 2 2 −6 | 1.6512 | 55.61 | 2 | 354.1 | 5.6 | 49.0 | 3.1 |
| 2 −2 6 | 1.6493 | 55.68 | 2 | 318.5 | 4.6 | 60.9 | 4.9 |
| 2 4 2 | 1.6017 | 57.49 | 2 | 270.5 | 3.1 | 110.3 | 15.1 |
| −3 5 1 | 1.6001 | 57.55 | 2 | 42.6 | 0.1 | 77.1 | 7.4 |
| −2 5 2 | 1.5652 | 58.96 | 2 | 182.4 | 1.3 | 77.2 | 7.1 |
| 0 1 6 | 1.5616 | 59.11 | 2 | 387.4 | 5.9 | 148.4 | 26.3 |
| 0 6 0 | 1.5440 | 59.86 | 2 | 358.0 | 4.9 | 15.5 | 0.3 |
| 3 −5 5 | 1.5253 | 60.66 | 2 | 155.8 | 0.9 | 85.0 | 8.3 |
| 2 4 −6 | 1.5150 | 61.12 | 2 | 263.5 | 2.5 | 87.3 | 8.6 |
| 5 −3 3 | 1.5100 | 61.35 | 2 | 392.3 | 5.6 | 58.6 | 3.9 |
| 3 4 −5 | 1.4993 | 61.83 | 2 | 48.7 | 0.1 | 106.2 | 12.6 |
| 2 −5 6 | 1.4954 | 62.01 | 2 | 354.5 | 4.4 | 117.7 | 15.4 |
| 1 1 −7 | 1.4952 | 62.02 | 2 | 98.0 | 0.3 | 78.7 | 6.9 |
| 4 −5 4 | 1.4782 | 62.81 | 2 | 61.5 | 0.1 | 65.9 | 4.7 |
| 0 4 4 | 1.4679 | 63.30 | 2 | 55.4 | 0.1 | 97.7 | 10.3 |
| 0 2 6 | 1.4281 | 65.28 | 2 | 387.4 | 4.7 | 142.6 | 21.0 |
| 4 3 2 | 1.4242 | 65.49 | 2 | 252.0 | 2.0 | 74.6 | 5.7 |
| 6 −1 0 | 1.4097 | 66.24 | 2 | 375.2 | 4.3 | 223.4 | 50.4 |
| 2 5 −6 | 1.4070 | 66.39 | 2 | 308.5 | 2.9 | 98.6 | 9.8 |
| 3 −6 5 | 1.4064 | 66.42 | 2 | 68.6 | 0.1 | 100.4 | 10.1 |
| 5 −5 1 | 1.3989 | 66.82 | 2 | 195.7 | 1.1 | 100.6 | 10.1 |
| −3 6 1 | 1.3981 | 66.87 | 2 | 70.7 | 0.1 | 132.6 | 17.5 |
| 0 7 −4 | 1.3911 | 67.25 | 2 | 31.9 | 0.0 | 77.3 | 5.9 |
| 3 4 −6 | 1.3899 | 67.31 | 2 | 37.1 | 0.0 | 75.9 | 5.7 |
| 5 3 −1 | 1.3881 | 67.41 | 2 | 283.6 | 2.4 | 113.3 | 12.7 |
| 2 −6 6 | 1.3864 | 67.51 | 2 | 231.4 | 1.6 | 76.7 | 5.8 |
| 6 0 0 | 1.3855 | 67.55 | 2 | 426.9 | 5.3 | 91.1 | 8.2 |
| −3 3 5 | 1.3810 | 67.81 | 2 | 276.8 | 2.2 | 81.3 | 6.5 |
| −4 5 2 | 1.3786 | 67.94 | 2 | 187.5 | 1.0 | 79.9 | 6.2 |
| 3 5 −5 | 1.3778 | 67.98 | 2 | 28.0 | 0.0 | 88.5 | 7.6 |
| 5 1 3 | 1.3686 | 68.50 | 2 | 156.4 | 0.7 | 90.4 | 7.9 |
| 6 −3 0 | 1.3639 | 68.78 | 2 | 447.1 | 5.6 | 115.0 | 12.7 |
| 6 −2 2 | 1.3636 | 68.79 | 2 | 39.1 | 0.0 | 109.1 | 11.4 |
| 6 0 −2 | 1.3606 | 68.96 | 2 | 195.7 | 1.1 | 118.2 | 13.3 |
| 4 0 −6 | 1.3550 | 69.29 | 2 | 343.3 | 3.3 | 86.2 | 7.1 |
| 0 1 7 | 1.3543 | 69.33 | 2 | 57.6 | 0.1 | 73.1 | 5.1 |
| 3 5 1 | 1.3514 | 69.50 | 2 | 28.8 | 0.0 | 152.2 | 21.9 |
| 3 2 5 | 1.3460 | 69.82 | 2 | 132.4 | 0.5 | 78.3 | 5.8 |

### Limits

As a test, six supercells were drawn from the harmonic phonons' own distribution of displacements, with zero-point motion. This is the rms force that the harmonic constants miss in them, as a share of the whole, at the first of 100, 300 and 600 K where it passes 40%. The test's supercell is smaller than the phonons', and has harmonic constants of its own. A large share need not shift an element's mean frequency much.

| T (K) | All atoms of S37 | O | Si | Sr | Cd | Pb |
| --- | --- | --- | --- | --- | --- | --- |
| 600 | 27% | 27% | 23% | 33% | 33% | 44% |

Texture, absorption, anomalous scattering and diffuse scattering are left out. Neutrons are strongly absorbed by natural Cd, and that absorption is left out. For Pb in S37 44% of the rms force isn't harmonic at 600 K, so that element's motion is rough from there. No separate long-range electric term is added to the phonons, so the splitting of longitudinal from transverse optical modes is missing at Γ and rough near it.

## Local structure and the atoms' vibrations of polymorph S37

The phonons here are calculated in the learned interatomic potential that was used for the structure search.

Total scattering and X-ray absorption fine structure see distances between atoms, blurred by vibration. Neighbours tend to move together, so the blur is less than their separate motions would give. For two atoms joined by the unit vector d, the mean square relative displacement is σ² = d·U₁·d + d·U₂·d − 2⟨(d·u₁)(d·u₂)⟩, where U is an atom's own mean square displacement and the last term is summed over all the phonons with their phases.

### Polymorph S37

The phonons are the learned potential's, from a supercell of 3120 atoms and a mesh of 8×6×6 wave vectors. Distances are those of its static structure, with no thermal expansion.

#### Near contacts

Each row is a set of contacts that symmetry makes equal, in the first shell of its two elements. Two elements are listed if their shortest distance is within 1.25 times the larger of their nearest-neighbour distances. A shell ends at the widest gap in their distances that begins within 1.35 times the shortest. σ² is in Å². The last column is the share of the two atoms' separate motion at 300 K that their moving together removes.

| Pair | Length (Å) | In the primitive cell | σ² at 20 K | σ² at 100 K | σ² at 200 K | σ² at 300 K | σ² at 450 K | σ² at 600 K | Correlation |
| --- | --- | --- | --- | --- | --- | --- | --- | --- | --- |
| Si–O | 1.592 | 2 | 0.0017 | 0.0017 | 0.0017 | 0.0017 | 0.0018 | 0.0020 | 87% |
| Si–O | 1.599 | 2 | 0.0017 | 0.0017 | 0.0017 | 0.0018 | 0.0019 | 0.0021 | 85% |
| Si–O | 1.601 | 2 | 0.0017 | 0.0017 | 0.0017 | 0.0018 | 0.0019 | 0.0021 | 85% |
| Si–O | 1.602 | 2 | 0.0017 | 0.0017 | 0.0017 | 0.0018 | 0.0019 | 0.0021 | 84% |
| Si–O | 1.602 | 2 | 0.0017 | 0.0017 | 0.0017 | 0.0018 | 0.0019 | 0.0022 | 89% |
| Si–O | 1.605 | 2 | 0.0017 | 0.0017 | 0.0018 | 0.0018 | 0.0019 | 0.0022 | 83% |
| Si–O | 1.608 | 2 | 0.0018 | 0.0018 | 0.0018 | 0.0018 | 0.0020 | 0.0023 | 86% |
| Si–O | 1.610 | 2 | 0.0018 | 0.0018 | 0.0018 | 0.0018 | 0.0020 | 0.0022 | 83% |
| Si–O | 1.611 | 2 | 0.0018 | 0.0018 | 0.0018 | 0.0018 | 0.0020 | 0.0023 | 89% |
| Si–O | 1.611 | 2 | 0.0018 | 0.0018 | 0.0018 | 0.0019 | 0.0020 | 0.0023 | 88% |
| Si–O | 1.614 | 2 | 0.0018 | 0.0018 | 0.0018 | 0.0019 | 0.0020 | 0.0023 | 82% |
| Si–O | 1.616 | 2 | 0.0018 | 0.0018 | 0.0018 | 0.0019 | 0.0021 | 0.0023 | 88% |
| Si–O | 1.645 | 2 | 0.0019 | 0.0019 | 0.0019 | 0.0020 | 0.0022 | 0.0026 | 85% |
| Si–O | 1.648 | 2 | 0.0019 | 0.0019 | 0.0020 | 0.0020 | 0.0023 | 0.0026 | 85% |
| Si–O | 1.652 | 2 | 0.0019 | 0.0019 | 0.0020 | 0.0021 | 0.0023 | 0.0026 | 84% |
| Si–O | 1.654 | 2 | 0.0019 | 0.0020 | 0.0020 | 0.0021 | 0.0023 | 0.0027 | 84% |
| Si–O | 1.657 | 2 | 0.0020 | 0.0020 | 0.0020 | 0.0021 | 0.0023 | 0.0027 | 85% |
| Si–O | 1.660 | 2 | 0.0020 | 0.0020 | 0.0020 | 0.0021 | 0.0024 | 0.0027 | 85% |
| Si–O | 1.664 | 2 | 0.0020 | 0.0020 | 0.0020 | 0.0021 | 0.0024 | 0.0028 | 86% |
| Si–O | 1.667 | 2 | 0.0020 | 0.0020 | 0.0021 | 0.0022 | 0.0025 | 0.0028 | 86% |
| Si–O | 1.668 | 2 | 0.0020 | 0.0020 | 0.0021 | 0.0022 | 0.0025 | 0.0029 | 84% |
| Si–O | 1.668 | 2 | 0.0020 | 0.0020 | 0.0021 | 0.0022 | 0.0024 | 0.0028 | 82% |
| Si–O | 1.668 | 2 | 0.0020 | 0.0020 | 0.0021 | 0.0022 | 0.0024 | 0.0028 | 83% |
| Si–O | 1.669 | 2 | 0.0020 | 0.0020 | 0.0021 | 0.0022 | 0.0025 | 0.0029 | 82% |
| Sr–O | 2.477 | 2 | 0.0037 | 0.0040 | 0.0052 | 0.0068 | 0.0095 | 0.0123 | 61% |
| Sr–O | 2.477 | 2 | 0.0038 | 0.0041 | 0.0053 | 0.0069 | 0.0095 | 0.0124 | 61% |
| Sr–O | 2.479 | 2 | 0.0039 | 0.0042 | 0.0055 | 0.0072 | 0.0100 | 0.0130 | 62% |
| Sr–O | 2.510 | 2 | 0.0041 | 0.0045 | 0.0060 | 0.0079 | 0.0111 | 0.0144 | 59% |
| Sr–O | 2.570 | 2 | 0.0043 | 0.0049 | 0.0067 | 0.0090 | 0.0128 | 0.0167 | 46% |
| Sr–O | 2.580 | 2 | 0.0044 | 0.0050 | 0.0070 | 0.0094 | 0.0133 | 0.0174 | 46% |
| Sr–O | 2.585 | 2 | 0.0044 | 0.0050 | 0.0069 | 0.0093 | 0.0132 | 0.0173 | 45% |
| Sr–O | 2.595 | 2 | 0.0046 | 0.0052 | 0.0073 | 0.0098 | 0.0140 | 0.0182 | 46% |
| Sr–O | 2.611 | 2 | 0.0046 | 0.0052 | 0.0072 | 0.0097 | 0.0138 | 0.0181 | 43% |
| Sr–O | 2.618 | 2 | 0.0047 | 0.0053 | 0.0074 | 0.0100 | 0.0143 | 0.0186 | 40% |
| Sr–O | 2.620 | 2 | 0.0047 | 0.0054 | 0.0075 | 0.0102 | 0.0145 | 0.0189 | 42% |
| Sr–O | 2.645 | 2 | 0.0049 | 0.0057 | 0.0080 | 0.0109 | 0.0156 | 0.0204 | 37% |
| Sr–O | 2.712 | 2 | 0.0044 | 0.0057 | 0.0087 | 0.0121 | 0.0174 | 0.0229 | 33% |
| Sr–O | 2.779 | 2 | 0.0047 | 0.0064 | 0.0101 | 0.0142 | 0.0206 | 0.0271 | 27% |
| Sr–O | 2.843 | 2 | 0.0057 | 0.0084 | 0.0139 | 0.0198 | 0.0290 | 0.0383 | 13% |
| Sr–O | 2.883 | 2 | 0.0057 | 0.0086 | 0.0143 | 0.0205 | 0.0300 | 0.0396 | 12% |
| Sr–O | 3.122 | 2 | 0.0073 | 0.0109 | 0.0184 | 0.0264 | 0.0388 | 0.0514 | 3% |
| Sr–O | 3.143 | 2 | 0.0073 | 0.0108 | 0.0181 | 0.0260 | 0.0383 | 0.0507 | 3% |
| Cd–O | 2.196 | 2 | 0.0029 | 0.0031 | 0.0038 | 0.0048 | 0.0065 | 0.0084 | 71% |
| Cd–O | 2.201 | 2 | 0.0030 | 0.0031 | 0.0039 | 0.0049 | 0.0067 | 0.0086 | 67% |
| Cd–O | 2.228 | 2 | 0.0030 | 0.0033 | 0.0041 | 0.0053 | 0.0073 | 0.0094 | 62% |
| Cd–O | 2.280 | 2 | 0.0034 | 0.0039 | 0.0052 | 0.0068 | 0.0095 | 0.0123 | 56% |
| Cd–O | 2.286 | 2 | 0.0035 | 0.0040 | 0.0054 | 0.0071 | 0.0100 | 0.0130 | 67% |
| Pb–O | 2.344 | 2 | 0.0033 | 0.0039 | 0.0054 | 0.0072 | 0.0101 | 0.0131 | 58% |
| Pb–O | 2.346 | 2 | 0.0036 | 0.0040 | 0.0053 | 0.0070 | 0.0098 | 0.0127 | 66% |
| Pb–O | 2.353 | 2 | 0.0038 | 0.0043 | 0.0058 | 0.0077 | 0.0109 | 0.0142 | 65% |
| Pb–O | 2.388 | 2 | 0.0033 | 0.0043 | 0.0064 | 0.0087 | 0.0124 | 0.0162 | 45% |
| Pb–O | 2.396 | 2 | 0.0036 | 0.0044 | 0.0063 | 0.0085 | 0.0121 | 0.0158 | 49% |
| Pb–O | 2.397 | 2 | 0.0034 | 0.0044 | 0.0065 | 0.0089 | 0.0126 | 0.0165 | 47% |
| Pb–O | 2.400 | 2 | 0.0041 | 0.0049 | 0.0069 | 0.0094 | 0.0134 | 0.0175 | 54% |
| Pb–O | 2.450 | 2 | 0.0044 | 0.0056 | 0.0082 | 0.0113 | 0.0162 | 0.0213 | 44% |
| Pb–O | 2.451 | 2 | 0.0035 | 0.0045 | 0.0067 | 0.0091 | 0.0131 | 0.0171 | 44% |
| Pb–O | 2.465 | 2 | 0.0043 | 0.0066 | 0.0108 | 0.0153 | 0.0223 | 0.0294 | 34% |
| Pb–O | 2.552 | 2 | 0.0040 | 0.0054 | 0.0083 | 0.0116 | 0.0168 | 0.0220 | 36% |
| Pb–O | 2.625 | 2 | 0.0052 | 0.0072 | 0.0113 | 0.0160 | 0.0232 | 0.0306 | 25% |
| Pb–O | 2.641 | 2 | 0.0051 | 0.0072 | 0.0115 | 0.0162 | 0.0237 | 0.0312 | 18% |
| Pb–O | 2.684 | 2 | 0.0048 | 0.0067 | 0.0106 | 0.0150 | 0.0218 | 0.0287 | 20% |
| Pb–O | 2.700 | 2 | 0.0050 | 0.0069 | 0.0108 | 0.0152 | 0.0222 | 0.0292 | 27% |
| Pb–O | 2.835 | 2 | 0.0056 | 0.0080 | 0.0130 | 0.0184 | 0.0269 | 0.0355 | 19% |
| Pb–O | 2.852 | 2 | 0.0055 | 0.0080 | 0.0130 | 0.0186 | 0.0271 | 0.0358 | 18% |

Where a shell is narrow, a measurement sees its thermal σ² and the static variance of its lengths added together. By kind, and split at any gap of over 0.2 Å, these are:

| Pair | Contacts in the primitive cell | Mean length (Å) | Static variance (Å²) | Thermal σ² at 20 K (Å²) | At 300 K | Range of lengths (Å) | Range of σ² at 300 K |
| --- | --- | --- | --- | --- | --- | --- | --- |
| Si–O | 48 | 1.633 | 0.0008 | 0.0019 | 0.0020 | 1.592 to 1.669 | 0.0017 to 0.0022 |
| Sr–O from 2.48 Å | 32 | 2.624 | 0.0145 | 0.0045 | 0.0109 | 2.477 to 2.883 | 0.0068 to 0.0205 |
| Sr–O from 3.12 Å | 4 | 3.132 | 0.0001 | 0.0073 | 0.0262 | 3.122 to 3.143 | 0.0260 to 0.0264 |
| Cd–O | 10 | 2.238 | 0.0015 | 0.0032 | 0.0058 | 2.196 to 2.286 | 0.0048 to 0.0071 |
| Pb–O | 34 | 2.522 | 0.0270 | 0.0043 | 0.0120 | 2.344 to 2.852 | 0.0070 to 0.0186 |

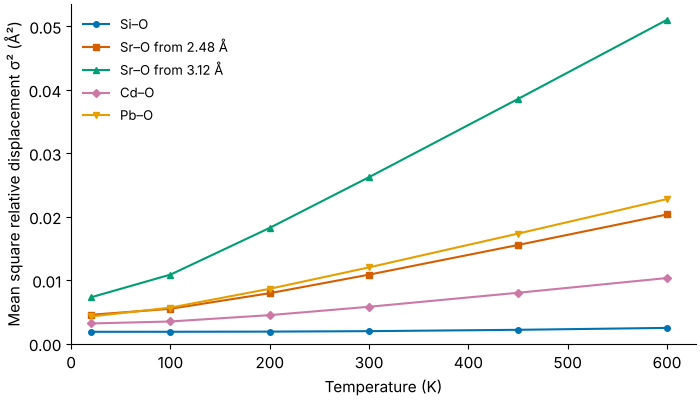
The mean σ² of each kind of near contact in S37. A stiff bond has a small value that rises slowly.

#### Pair distribution

Every pair within 13.5 Å adds a Gaussian of variance σ² at its distance. With ρᵢⱼ(r) the pairs of two elements per Å and per atom, each counted from both of its atoms, ρ the atoms per Å³ and w an element's weight, G(r) = Σ wᵢ·wⱼ·ρᵢⱼ(r)/(⟨w⟩²·r) − 4πr·ρ. Here ρ = 1/13.995. For X-rays w is taken as the atomic number, and for neutrons it is the natural element's scattering length in pymatgen's table. At 300 K, in 1/Å²:

| r (Å) | X-rays | neutrons |
| --- | --- | --- |
| 1.20 | −1.08 | −1.08 |
| 1.30 | −1.17 | −1.17 |
| 1.40 | −1.26 | −1.26 |
| 1.50 | −1.28 | −1.17 |
| 1.60 | 0.39 | 3.07 |
| 1.70 | −0.63 | 0.68 |
| 1.80 | −1.60 | −1.59 |
| 1.90 | −1.71 | −1.71 |
| 2.00 | −1.79 | −1.79 |
| 2.10 | −1.67 | −1.70 |
| 2.20 | −1.03 | −1.14 |
| 2.30 | −0.28 | −0.38 |
| 2.40 | 0.18 | 0.28 |
| 2.50 | 0.04 | 0.99 |
| 2.60 | −0.02 | 3.14 |
| 2.70 | −0.52 | 2.82 |
| 2.80 | −1.37 | −0.10 |
| 2.90 | −1.68 | −1.11 |
| 3.00 | −1.61 | −0.83 |
| 3.10 | −1.26 | −0.22 |
| 3.20 | −1.19 | 0.14 |
| 3.30 | −0.75 | 0.20 |
| 3.40 | 0.58 | 0.52 |
| 3.50 | 1.35 | 0.45 |
| 3.60 | 0.78 | −0.23 |
| 3.70 | 1.26 | −0.60 |
| 3.80 | 3.53 | −0.35 |
| 3.90 | 4.13 | −0.28 |
| 4.00 | 2.21 | −0.57 |
| 4.10 | 0.63 | −0.55 |
| 4.20 | 0.14 | 0.08 |
| 4.30 | 0.06 | 0.59 |
| 4.40 | 0.61 | 0.86 |
| 4.50 | 1.51 | 1.35 |
| 4.60 | 1.38 | 1.21 |
| 4.70 | 0.18 | 0.30 |
| 4.80 | −1.09 | −0.47 |
| 4.90 | −1.80 | −0.75 |
| 5.00 | −1.93 | −0.89 |
| 5.10 | −1.80 | −1.01 |
| 5.20 | −1.65 | −0.88 |
| 5.30 | −1.66 | −0.71 |
| 5.40 | −1.61 | −0.66 |
| 5.50 | −1.18 | −0.42 |
| 5.60 | −0.67 | 0.26 |
| 5.70 | −0.48 | 0.79 |
| 5.80 | −0.28 | 0.78 |
| 5.90 | 0.12 | 0.77 |
| 6.00 | 0.12 | 0.52 |
| 6.10 | −0.52 | −0.16 |
| 6.20 | −1.15 | −0.66 |
| 6.30 | −1.36 | −0.83 |
| 6.40 | −0.96 | −0.74 |
| 6.50 | 0.09 | −0.44 |
| 6.60 | 1.52 | −0.03 |
| 6.70 | 2.00 | 0.21 |
| 6.80 | 1.37 | 0.36 |
| 6.90 | 1.31 | 0.69 |
| 7.00 | 1.82 | 1.02 |
| 7.10 | 1.73 | 0.99 |
| 7.20 | 1.32 | 0.72 |
| 7.30 | 1.08 | 0.56 |
| 7.40 | 0.98 | 0.63 |
| 7.50 | 1.13 | 0.71 |
| 7.60 | 1.21 | 0.49 |
| 7.70 | 0.51 | −0.02 |
| 7.80 | −0.57 | −0.39 |
| 7.90 | −1.13 | −0.43 |
| 8.00 | −1.11 | −0.48 |

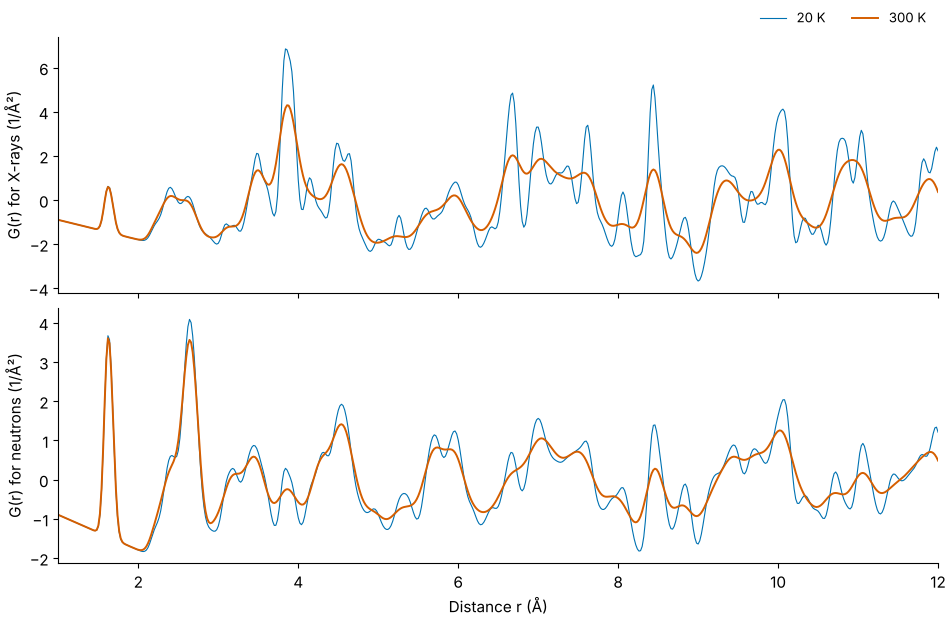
The reduced pair distribution function of S37 at 20 and 300 K, weighted for X-rays and for neutrons. The peaks' widths come from harmonic vibration alone, with no instrument's blur.

#### Kinetic energies and isotopes

An atom's kinetic energy K is half of its share of every mode's energy, and its mean force constant is its mass times its mean square angular frequency. K exceeds the classical 3kT/2 by an amount that, when hot, goes as the force constant over the mass, so among one element's sites the stiffest draws the heavy isotopes most. Modes too soft to count elsewhere are given their classical energy here. For a nominal isotope one unit heavier than the element's mean mass m, whether or not it has one, ln β = (K/kT − 3/2)/(m + 1), to first order in the mass. For the first site below at 300 K that is (61.708/25.852 − 1.5)/(16.00 + 1) = 52.18×10⁻³. Between two phases at equilibrium the difference of their 1000 ln β is the vibrational part of the fractionation, per thousand. In the heaviest elements the nucleus's size matters more.

| Element | Atoms | Nearest neighbour (Å) | K at 20 K (meV) | K at 300 K | K at 600 K | Force constant (N/m) | 1000 ln β at 300 K | At 600 K |
| --- | --- | --- | --- | --- | --- | --- | --- | --- |
| O | 2 | 1.652 | 50.068 | 61.708 | 90.781 | 357 | 52.18 | 15.05 |
| O | 2 | 1.602 | 42.445 | 56.405 | 87.689 | 273 | 40.11 | 11.53 |
| O | 2 | 1.610 | 44.334 | 57.247 | 88.110 | 284 | 42.03 | 12.01 |
| O | 2 | 1.601 | 43.951 | 57.055 | 88.035 | 282 | 41.59 | 11.92 |
| O | 2 | 1.614 | 43.021 | 56.378 | 87.583 | 269 | 40.05 | 11.41 |
| O | 2 | 1.645 | 50.736 | 62.268 | 91.151 | 367 | 53.45 | 15.47 |
| O | 2 | 1.611 | 44.182 | 57.489 | 88.265 | 288 | 42.58 | 12.18 |
| O | 2 | 1.605 | 42.138 | 56.143 | 87.515 | 268 | 39.52 | 11.33 |
| O | 2 | 1.667 | 49.311 | 61.350 | 90.565 | 351 | 51.36 | 14.80 |
| O | 2 | 1.657 | 50.347 | 61.841 | 90.844 | 358 | 52.48 | 15.12 |
| O | 2 | 1.608 | 42.769 | 56.303 | 87.547 | 268 | 39.88 | 11.37 |
| O | 2 | 1.602 | 44.466 | 57.906 | 88.571 | 297 | 43.53 | 12.53 |
| O | 2 | 1.616 | 43.054 | 56.561 | 87.667 | 271 | 40.47 | 11.50 |
| O | 2 | 1.611 | 43.049 | 56.700 | 87.777 | 274 | 40.78 | 11.63 |
| O | 2 | 1.599 | 43.676 | 57.026 | 88.046 | 283 | 41.52 | 11.93 |
| O | 2 | 1.664 | 49.396 | 61.371 | 90.569 | 351 | 51.41 | 14.81 |
| O | 2 | 1.660 | 50.381 | 61.852 | 90.846 | 358 | 52.51 | 15.12 |
| O | 2 | 1.592 | 45.128 | 58.038 | 88.676 | 301 | 43.83 | 12.65 |
| Si | 2 | 1.610 | 54.219 | 65.023 | 92.881 | 730 | 34.90 | 10.19 |
| Si | 2 | 1.611 | 54.289 | 65.042 | 92.884 | 729 | 34.93 | 10.19 |
| Si | 2 | 1.601 | 54.430 | 65.072 | 92.913 | 731 | 34.97 | 10.21 |
| Si | 2 | 1.602 | 54.602 | 65.391 | 93.143 | 743 | 35.39 | 10.37 |
| Si | 2 | 1.602 | 54.781 | 65.540 | 93.243 | 748 | 35.59 | 10.43 |
| Si | 2 | 1.592 | 55.179 | 65.741 | 93.394 | 757 | 35.86 | 10.53 |
| Sr | 2 | 2.477 | 13.306 | 40.570 | 78.469 | 128 | 0.78 | 0.20 |
| Sr | 2 | 2.477 | 13.157 | 40.528 | 78.447 | 125 | 0.76 | 0.19 |
| Cd | 2 | 2.196 | 12.379 | 40.527 | 78.452 | 161 | 0.60 | 0.15 |
| Pb | 2 | 2.353 | 7.766 | 39.471 | 77.910 | 117 | 0.13 | 0.03 |
| Pb | 2 | 2.346 | 7.822 | 39.483 | 77.916 | 119 | 0.13 | 0.03 |
| Pb | 2 | 2.344 | 7.668 | 39.452 | 77.900 | 114 | 0.13 | 0.03 |

### Limits

As a test, six supercells were drawn from the harmonic phonons' own distribution of displacements, with zero-point motion. This is the rms force that the harmonic constants miss in them, as a share of the whole, at the first of 100, 300 and 600 K where it passes 40%. The test's supercell is smaller than the phonons', and has harmonic constants of its own. A large share need not shift an element's mean frequency much.

| T (K) | All atoms of S37 | O | Si | Sr | Cd | Pb |
| --- | --- | --- | --- | --- | --- | --- |
| 600 | 27% | 27% | 23% | 33% | 33% | 44% |

The motion is harmonic, so the peaks are symmetric. These values have no error bar of their own. For Pb in S37 44% of the rms force isn't harmonic at 600 K, so that element's motion is rough from there. No separate long-range electric term is added to the phonons, so the splitting of longitudinal from transverse optical modes is missing at Γ and rough near it. Neutrons are strongly absorbed by natural Cd, and that absorption is left out.

## Optical properties of Sr2CdSi6Pb3O18 in polymorph S37

It is one ordered structure, in space group P-1.

#### Set-up

The cell has 60 atoms, and these vectors in Å, which fix the axes x, y and z and all fractional coordinates: a₁ = (8.4378, 0.0136, 0.0022); a₂ = (-1.7340, 9.9028, 0.0220); a₃ = (-0.0422, -3.9213, 10.0173). The ground state is that of r²SCAN+rVV10 in VASP, at 600 eV on a 2×2×2 mesh, with 424 valence electrons.

```
       N       E                     dE             d eps       ncg     rms          rms(c)
DAV:   1    -0.924980955152E+03   -0.92498E+03   -0.11877E+01  6120   0.174E+01    0.189E+01
DAV:   2    -0.924961990755E+03    0.18964E-01   -0.77114E-01  7464   0.393E+00    0.119E+01
DAV:   3    -0.924956128130E+03    0.58626E-02   -0.42641E-01  7328   0.253E+00    0.237E+00
DAV:   4    -0.924933531087E+03    0.22597E-01   -0.12207E-01  7712   0.161E+00    0.105E+00
DAV:   5    -0.924934013466E+03   -0.48238E-03   -0.12518E-02  7592   0.418E-01    0.213E-01
DAV:   6    -0.924933820956E+03    0.19251E-03   -0.88014E-04  7696   0.151E-01    0.124E-01
DAV:   7    -0.924933835374E+03   -0.14417E-04   -0.48223E-04  7392   0.937E-02    0.797E-02
DAV:   8    -0.924933821855E+03    0.13519E-04   -0.58109E-05  3880   0.535E-02
   1 F= -.92493382E+03 E0= -.92493382E+03  d E =-.137848-114
```

Its density was then held while many empty bands were found on other meshes. ε₂ is the sum of the squared dipoles of all the vertical transitions at each energy, integrated by tetrahedra, and ε₁ follows from it by the Kramers–Kronig relation. This treats electrons and holes as independent, so it has no excitons, no local fields and no transitions that need a phonon. These are the optical run's main settings.

```
ENCUT = 600
NBANDS = 450
ISMEAR = -5
SIGMA = 0.03
METAGGA = R2SCAN
LUSE_VDW = True
BPARAM = 11.95
CPARAM = 0.0093
ICHARG = 11
LOPTICS = True
OMEGAMAX = 120
NEDOS = 12001
CSHIFT = 1e-06
```

#### Convergence

On the 2×2×2 mesh VASP's real part begins with the static tensor:

```
  frequency dependent      REAL DIELECTRIC FUNCTION (independent particle, no local field effects) density-density
     E(ev)        X           Y           Z          XY          YZ          ZX
    0.000000    3.422494    3.301009    3.343588   -0.004754   -0.005212   -0.020753
```

On the 3×3×2 mesh VASP's real part begins with the static tensor:

```
  frequency dependent      REAL DIELECTRIC FUNCTION (independent particle, no local field effects) density-density
     E(ev)        X           Y           Z          XY          YZ          ZX
    0.000000    3.414915    3.302342    3.345557   -0.005326   -0.006060   -0.020755
```

| Mesh | Distinct points | Bands | Complete to (eV) | Least direct gap (eV) | ε₁(0) along x | Along y | Along z | Mean |
| --- | --- | --- | --- | --- | --- | --- | --- | --- |
| 2×2×2 | 8 | 464 | 24.8 | 4.055 | 3.422 | 3.301 | 3.344 | 3.356 |
| 3×3×2 | 10 | 464 | 24.78 | 4.140 | 3.415 | 3.302 | 3.346 | 3.354 |

A run is complete up to its top band's lowest level, measured from the valence top. VASP rounds the number of bands up to suit its processors, so two meshes can have unlike numbers. The finer mesh is the one used from here on. As a check, the static limit was also summed directly from the dipoles at the mesh's points, as ε = 1 + (8π e²/V) Σ w r²/ΔE, where r² is the squared dipole as a mean over x, y and z, with e² = 14.400 eV Å, V = 838.01 Å³ and w each point's weight with its spins. That gives 3.353, against 3.354 from VASP. Up to 22 eV, where both runs are complete, this sum is 3.197 on the coarser mesh and 3.194 on the finer. The table shows how this sum and the oscillator strengths build up with the transitions' energy.

| Up to (eV) | ε₁(0) so far | Electrons' worth of strength |
| --- | --- | --- |
| 5 | 1.094 | 1.23 |
| 6 | 1.342 | 5.89 |
| 7 | 1.635 | 13.40 |
| 8 | 1.869 | 21.31 |
| 9 | 2.038 | 28.74 |
| 10 | 2.210 | 38.23 |
| 11 | 2.370 | 48.90 |
| 12 | 2.516 | 60.63 |
| 14 | 2.750 | 84.45 |
| 16 | 2.914 | 106.68 |
| 18 | 3.038 | 128.46 |
| 20 | 3.129 | 148.39 |
| 22 | 3.194 | 165.52 |
| 24 | 3.258 | 185.96 |
| 26 | 3.301 | 202.19 |
| 28 | 3.319 | 209.99 |
| 30 | 3.327 | 214.21 |
| all | 3.353 | 234.01 |

A complete set of bands would give about the cell's 424 electrons, so 190 are missing, all in transitions above 24.78 eV. One electron's strength at the energy ΔE adds (4π e² ħ²/mV)/ΔE² = 1.65 eV²/ΔE² to the static permittivity. So the permittivity here is too low, by at most 190 × 1.65/24.78² = 0.51, and by less as far as those transitions lie higher.

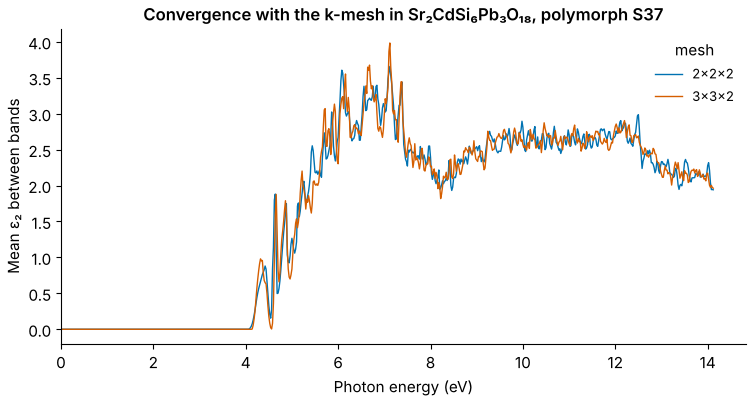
The mean ε₂ of transitions between bands on each k-mesh, as calculated, with no shift and no further smoothing.

#### The gap

The band edges were sought on the finer mesh and in a further run at the held density, at Γ and at the band edges' own points. These are VASP's levels in eV round the gap, where the edges and the least direct gap lie.

```
 k-point     2 :       0.3333   -0.3333    0.3333
  band No.  band energies     occupation
    211       2.8164      2.00000
    212       2.8691      2.00000
    213       6.9983      0.00000
    214       7.1279      0.00000
```

So r²SCAN+rVV10 has the valence top at (0.333, -0.333, 0.333) and the conduction bottom at (0.333, -0.333, 0.333), and its gap is 6.9983 − 2.8691 = 4.129 eV. The least direct gap is 4.129 eV, at (0.333, -0.333, 0.333).

A semilocal functional tends to make gaps too narrow, so the levels were calculated again in the hybrid HSE06. A gap needs fewer k-points than a spectrum does. It was run at 500 eV on a 2×2×2 mesh, with the band edges' own points added at no weight where the mesh lacks them. r²SCAN was run first with the same settings and no rVV10, to give the starting orbitals and a gap to compare with.

```
 k-point     8 :       0.5000    0.5000    0.5000
  band No.  band energies     occupation
    211       2.8488      2.00000
    212       2.9137      2.00000
    213       7.0313      0.00000
    214       7.1181      0.00000
```

Its gap is 7.0313 − 2.9137 = 4.118 eV, and its least direct gap among these few points 4.118 eV. The hybrid then took these settings and cycles.

```
ENCUT = 500
NBANDS = 240
GGA = PE
LHFCALC = True
HFSCREEN = 0.20787
PRECFOCK = Fast
```

```
       N       E                     dE             d eps       ncg     rms          rms(c)
DAV:   1    -0.536950640311E+03   -0.53695E+03   -0.17739E+01  6144   0.332E+01    0.772E+00
DAV:   2    -0.536855292434E+03    0.95348E-01   -0.93607E-01  7472   0.599E+00    0.965E+00
DAV:   3    -0.536707972687E+03    0.14732E+00   -0.20732E-01  7264   0.413E+00    0.838E+00
DAV:   4    -0.536657914370E+03    0.50058E-01   -0.93291E-02  7824   0.244E+00    0.683E+00
DAV:   5    -0.536640327161E+03    0.17587E-01   -0.26732E-02  5280   0.134E+00    0.523E+00
DAV:   6    -0.536633573616E+03    0.67535E-02   -0.10658E-02  4816   0.752E-01    0.406E+00
DAV:   7    -0.536630928957E+03    0.26447E-02   -0.40329E-03  3712   0.453E-01    0.310E+00
DAV:   8    -0.536629840036E+03    0.10889E-02   -0.17890E-03  3248   0.295E-01    0.237E+00
DAV:   9    -0.536629402127E+03    0.43791E-03   -0.11210E-03  2688   0.233E-01
   1 F= -.53662940E+03 E0= -.53662940E+03  d E =-.745843E-94
```

These are its levels at every point that was run.

```
 k-point     1 :       0.0000    0.0000    0.0000
  band No.  band energies     occupation
    211       2.2334      2.00000
    212       2.2335      2.00000
    213       7.2916      0.00000
    214       7.6056      0.00000
 k-point     2 :       0.5000    0.0000    0.0000
  band No.  band energies     occupation
    211       2.2460      2.00000
    212       2.3175      2.00000
    213       7.5843      0.00000
    214       7.6843      0.00000
 k-point     3 :       0.0000    0.5000    0.0000
  band No.  band energies     occupation
    211       2.1761      2.00000
    212       2.2115      2.00000
    213       7.3377      0.00000
    214       7.4799      0.00000
 k-point     4 :       0.5000    0.5000    0.0000
  band No.  band energies     occupation
    211       2.2223      2.00000
    212       2.2980      2.00000
    213       7.4848      0.00000
    214       7.4981      0.00000
 k-point     5 :       0.0000    0.0000    0.5000
  band No.  band energies     occupation
    211       2.1819      2.00000
    212       2.2294      2.00000
    213       7.5095      0.00000
    214       7.6049      0.00000
 k-point     6 :       0.5000    0.0000    0.5000
  band No.  band energies     occupation
    211       2.2293      2.00000
    212       2.2989      2.00000
    213       7.3255      0.00000
    214       7.3776      0.00000
 k-point     7 :       0.0000    0.5000    0.5000
  band No.  band energies     occupation
    211       2.2221      2.00000
    212       2.2383      2.00000
    213       7.4067      0.00000
    214       7.5210      0.00000
 k-point     8 :       0.5000    0.5000    0.5000
  band No.  band energies     occupation
    211       2.2488      2.00000
    212       2.3355      2.00000
    213       7.2423      0.00000
    214       7.3060      0.00000
 k-point     9 :       0.3333   -0.3333    0.3333
  band No.  band energies     occupation
    211       2.2398      2.00000
    212       2.3042      2.00000
    213       7.2810      0.00000
    214       7.3916      0.00000
```

The valence top lies at (0.5, 0.5, 0.5) and the conduction bottom at (0.5, 0.5, 0.5), so the gap is 7.2423 − 2.3355 = 4.907 eV. Among these points the least direct gap is 4.907 eV, at (0.5, 0.5, 0.5). At the same settings the hybrid thus changes the gap by +0.789 eV. Those settings, with no rVV10, a lower cutoff and fewer points, take the gap from r²SCAN+rVV10's 4.129 to 4.118 eV, which no error bar here covers. Against the gap of the spectrum's own bands, HSE06's lies 4.9068 − 4.1292 = 0.7776 eV higher. Moving all their empty levels up by that puts their least direct gap at 4.129 + 0.778 = 4.91 eV.

For an error bar both were run again on a 1×1×1 mesh. First r²SCAN, then HSE06:

```
 k-point     2 :       0.3333   -0.3333    0.3333
  band No.  band energies     occupation
    211       2.8273      2.00000
    212       2.8747      2.00000
    213       7.0735      0.00000
    214       7.2089      0.00000
```

```
 k-point     2 :       0.3333   -0.3333    0.3333
  band No.  band energies     occupation
    211       2.2418      2.00000
    212       2.3032      1.99297
    213       7.2756      0.00000
    214       7.3897      0.00000
```

Here the gaps are 7.0735 − 2.8747 = 4.199 eV and 7.2756 − 2.3032 = 4.972 eV, so the hybrid's change is +0.774 eV. HSE06's gaps on the two meshes differ by |4.9068 − 4.9724| = 0.0656 eV.

Heavy atoms' orbitals make up part of the band edges, so r²SCAN was also run with spinors and spin–orbit coupling, self-consistently on a 2×2×1 mesh with the band edges' own points added. These are the edges without the coupling, and then with it, where each level holds one electron.

```
 k-point     2 :       0.5000    0.0000    0.0000
  band No.  band energies     occupation
    211       2.8397      2.00000
    212       2.8976      2.00000
    213       7.3778      0.00000
    214       7.4430      0.00000
 k-point     5 :       0.3333   -0.3333    0.3333
  band No.  band energies     occupation
    211       2.8327      2.00000
    212       2.8838      2.00000
    213       7.0733      0.00000
    214       7.2068      0.00000
```

```
 k-point     2 :       0.5000    0.0000    0.0000
  band No.  band energies     occupation
    421       2.8295      1.00000
    422       2.8295      1.00000
    423       2.8928      1.00000
    424       2.8928      1.00000
    425       7.0268      0.00000
    426       7.0268      0.00000
    427       7.1521      0.00000
    428       7.1521      0.00000
 k-point     1 :       0.0000    0.0000    0.0000
  band No.  band energies     occupation
    421       2.7978      1.00000
    422       2.7978      1.00000
    423       2.8108      1.00000
    424       2.8108      1.00000
    425       6.8289      0.00000
    426       6.8289      0.00000
    427       7.1137      0.00000
    428       7.1137      0.00000
```

The gap goes from 7.0733 − 2.8976 = 4.176 eV to 6.8289 − 2.8928 = 3.936 eV, a change of -0.240 eV. Added to HSE06's gap, that gives 4.67 eV. The spectrum below leaves the coupling out.

#### Which transitions are allowed

A transition's oscillator strength along an axis is f = ΔE |r|² / (ħ²/2m), with r the dipole between its two states, read from VASP's file WAVEDER. It is added up over degenerate levels, for one spin. ħ²/2m is 3.810 eV Å². Here and below, physical constants are CODATA's. V1 is the highest filled band and C1 the lowest empty one. Here a transition counts as allowed if f reaches 0.05 along some axis, as forbidden if it stays under 0.001, and as weak in between. These are the lowest at the points of the further run, among those from at most the 11 highest filled bands to at most the 7 lowest empty ones, with r²SCAN+rVV10's own energies.

At (-0.333, 0.333, 0.5):

| ΔE (eV) | From | To | r² along x, y, z (Å²) | f along x | f along y | f along z | Kind |
| --- | --- | --- | --- | --- | --- | --- | --- |
| 4.140 | V1 (O p 67% and Pb s 26%) | C1 (Pb p 37%, O p 21%, O s 14% and Cd s 11%) | 0.1346, 0.1241, 0.0242 | 0.1463 | 0.1349 | 0.0263 | allowed |
| 4.186 | V2 (O p 70% and Pb s 21%) | C1 (Pb p 37%, O p 21%, O s 14% and Cd s 11%) | 0.0020, 0.0001, 0.0016 | 0.0022 | 0.0001 | 0.0017 | weak |
| 4.232 | V1 (O p 67% and Pb s 26%) | C2 (Pb p 44%, O p 22%, Pb s 13% and O s 10%) | 0.0108, 0.0003, 0.0094 | 0.0120 | 0.0004 | 0.0104 | weak |
| 4.277 | V2 (O p 70% and Pb s 21%) | C2 (Pb p 44%, O p 22%, Pb s 13% and O s 10%) | 0.0695, 0.1154, 0.0253 | 0.0781 | 0.1296 | 0.0284 | allowed |
| 4.559 | V3 (O p 73% and Pb s 13%) | C1 (Pb p 37%, O p 21%, O s 14% and Cd s 11%) | 0.0028, 0.0015, 0.0036 | 0.0034 | 0.0018 | 0.0043 | weak |
| 4.634 | V4 (O p 75% and Pb s 13%) | C1 (Pb p 37%, O p 21%, O s 14% and Cd s 11%) | 0.0783, 0.0014, 0.0251 | 0.0952 | 0.0017 | 0.0305 | allowed |
| 4.647 | V1 (O p 67% and Pb s 26%) | C3 (Pb p 56%, O p 20% and O s 11%) | 0.0117, 0.0002, 0.0101 | 0.0143 | 0.0003 | 0.0124 | weak |
| 4.651 | V3 (O p 73% and Pb s 13%) | C2 (Pb p 44%, O p 22%, Pb s 13% and O s 10%) | 0.1365, 0.0314, 0.0064 | 0.1666 | 0.0383 | 0.0079 | allowed |
| 4.693 | V2 (O p 70% and Pb s 21%) | C3 (Pb p 56%, O p 20% and O s 11%) | 0.0359, 0.0274, 0.0171 | 0.0442 | 0.0338 | 0.0210 | weak |
| 4.725 | V4 (O p 75% and Pb s 13%) | C2 (Pb p 44%, O p 22%, Pb s 13% and O s 10%) | 0.0002, 0.0006, 0.0047 | 0.0002 | 0.0008 | 0.0058 | weak |
| 4.744 | V5 (O p 68% and Pb s 24%) | C1 (Pb p 37%, O p 21%, O s 14% and Cd s 11%) | 0.0015, 0.0288, 0.0311 | 0.0019 | 0.0359 | 0.0388 | weak |
| 4.766 | V6 (O p 72% and Pb s 21%) | C1 (Pb p 37%, O p 21%, O s 14% and Cd s 11%) | 0.1329, 0.0293, 0.0003 | 0.1663 | 0.0366 | 0.0004 | allowed |

At (0.333, -0.333, 0.333):

| ΔE (eV) | From | To | r² along x, y, z (Å²) | f along x | f along y | f along z | Kind |
| --- | --- | --- | --- | --- | --- | --- | --- |
| 4.129 | V1 (O p 67% and Pb s 26%) | C1 (Pb p 38%, O p 21%, O s 14% and Cd s 10%) | 0.1338, 0.1349, 0.0344 | 0.1450 | 0.1462 | 0.0372 | allowed |
| 4.182 | V2 (O p 70% and Pb s 21%) | C1 (Pb p 38%, O p 21%, O s 14% and Cd s 10%) | 0.0006, 0.0002, 0.0114 | 0.0006 | 0.0002 | 0.0125 | weak |
| 4.259 | V1 (O p 67% and Pb s 26%) | C2 (Pb p 45%, O p 22%, Pb s 13% and O s 10%) | 0.0072, 0.0001, 0.0159 | 0.0080 | 0.0001 | 0.0177 | weak |
| 4.312 | V2 (O p 70% and Pb s 21%) | C2 (Pb p 45%, O p 22%, Pb s 13% and O s 10%) | 0.0889, 0.1380, 0.0239 | 0.1006 | 0.1561 | 0.0270 | allowed |
| 4.550 | V3 (O p 72% and Pb s 14%) | C1 (Pb p 38%, O p 21%, O s 14% and Cd s 10%) | 0.0002, 0.0014, 0.0084 | 0.0002 | 0.0017 | 0.0101 | weak |
| 4.618 | V4 (O p 75% and Pb s 14%) | C1 (Pb p 38%, O p 21%, O s 14% and Cd s 10%) | 0.1046, 0.0000, 0.0403 | 0.1268 | 0.0000 | 0.0488 | allowed |
| 4.680 | V3 (O p 72% and Pb s 14%) | C2 (Pb p 45%, O p 22%, Pb s 13% and O s 10%) | 0.1112, 0.0321, 0.0056 | 0.1366 | 0.0394 | 0.0069 | allowed |
| 4.694 | V1 (O p 67% and Pb s 26%) | C3 (Pb p 54%, O p 22% and O s 10%) | 0.0206, 0.0071, 0.0089 | 0.0254 | 0.0088 | 0.0109 | weak |
| 4.715 | V5 (O p 69% and Pb s 23%) | C1 (Pb p 38%, O p 21%, O s 14% and Cd s 10%) | 0.0350, 0.0027, 0.0292 | 0.0433 | 0.0033 | 0.0361 | weak |
| 4.747 | V2 (O p 70% and Pb s 21%) | C3 (Pb p 54%, O p 22% and O s 10%) | 0.0234, 0.0080, 0.0113 | 0.0291 | 0.0100 | 0.0140 | weak |
| 4.747 | V4 (O p 75% and Pb s 14%) | C2 (Pb p 45%, O p 22%, Pb s 13% and O s 10%) | 0.0169, 0.0062, 0.0004 | 0.0211 | 0.0077 | 0.0005 | weak |
| 4.788 | V6 (O p 73% and Pb s 18%) | C1 (Pb p 38%, O p 21%, O s 14% and Cd s 10%) | 0.0944, 0.0327, 0.0001 | 0.1186 | 0.0411 | 0.0001 | allowed |

At Γ:

| ΔE (eV) | From | To | r² along x, y, z (Å²) | f along x | f along y | f along z | Kind |
| --- | --- | --- | --- | --- | --- | --- | --- |
| 4.215 | V1 (O p 66% and Pb s 26%) | C1 (Pb p 40%, O p 22%, O s 12% and Pb s 12%) | 0.0038, 0.0731, 0.1857 | 0.0042 | 0.0809 | 0.2055 | allowed |
| 4.225 | V2 (O p 66% and Pb s 24%) | C1 (Pb p 40%, O p 22%, O s 12% and Pb s 12%) | 0.0000, 0.0000, 0.0000 | 0.0000 | 0.0000 | 0.0000 | forbidden |
| 4.556 | V1 (O p 66% and Pb s 26%) | C2 (Pb p 52% and O p 26%) | 0.2522, 0.1437, 0.0117 | 0.3016 | 0.1719 | 0.0139 | allowed |
| 4.565 | V2 (O p 66% and Pb s 24%) | C2 (Pb p 52% and O p 26%) | 0.0000, 0.0000, 0.0000 | 0.0000 | 0.0000 | 0.0000 | forbidden |
| 4.579 | V1 (O p 66% and Pb s 26%) | C3 (Pb p 49%, O p 25% and O s 11%) | 0.0000, 0.0000, 0.0000 | 0.0000 | 0.0000 | 0.0000 | forbidden |
| 4.589 | V2 (O p 66% and Pb s 24%) | C3 (Pb p 49%, O p 25% and O s 11%) | 0.0430, 0.1557, 0.0176 | 0.0518 | 0.1875 | 0.0212 | allowed |
| 4.630 | V3 (O p 79% and Cd d 11%) | C1 (Pb p 40%, O p 22%, O s 12% and Pb s 12%) | 0.0048, 0.0060, 0.0324 | 0.0059 | 0.0073 | 0.0393 | weak |
| 4.651 | V4 (O p 78% and Cd d 10%) | C1 (Pb p 40%, O p 22%, O s 12% and Pb s 12%) | 0.0000, 0.0000, 0.0000 | 0.0000 | 0.0000 | 0.0000 | forbidden |
| 4.749 | V5 (O p 74% and Pb s 15%) | C1 (Pb p 40%, O p 22%, O s 12% and Pb s 12%) | 0.0000, 0.0000, 0.0000 | 0.0000 | 0.0000 | 0.0000 | forbidden |
| 4.806 | V6 (O p 72% and Pb s 22%) | C1 (Pb p 40%, O p 22%, O s 12% and Pb s 12%) | 0.0009, 0.0155, 0.1852 | 0.0011 | 0.0196 | 0.2336 | allowed |
| 4.892 | V7 (O p 80% and Pb s 11%) | C1 (Pb p 40%, O p 22%, O s 12% and Pb s 12%) | 0.0093, 0.0015, 0.0740 | 0.0119 | 0.0020 | 0.0950 | allowed |
| 4.893 | V1 (O p 66% and Pb s 26%) | C4 (Pb p 44%, O p 21% and O s 14%) | 0.0000, 0.0000, 0.0000 | 0.0000 | 0.0000 | 0.0000 | forbidden |

The lowest transition, at (0.333, -0.333, 0.333), goes from O p 67% and Pb s 26% to Pb p 38%, O p 21%, O s 14% and Cd s 10%. It is allowed, with f = 0.146 along y.

#### The spectrum

These are rows of VASP's imaginary part, every 0.1 eV and then every 0.5, on the 3×3×2 mesh, from just under the gap, before any shift.

```
  frequency dependent IMAGINARY DIELECTRIC FUNCTION (independent particle, no local field effects) density-density
     E(ev)      X         Y         Z        XY        YZ        ZX
    3.900000    0.000000    0.000000    0.000000    0.000000    0.000000    0.000000
    4.000000    0.000000    0.000000    0.000000    0.000000    0.000000    0.000000
    4.100000    0.000000    0.000000    0.000000    0.000000    0.000000    0.000000
    4.200000    0.351739    0.268436    0.104762    0.225613    0.125503    0.075430
    4.300000    1.028022    1.028663    0.680952    0.087132    0.545415   -0.007320
    4.400000    0.786831    0.874217    0.378149   -0.013213    0.214395    0.085897
    4.500000    0.258262    0.211186    0.062351    0.051145   -0.002132    0.057075
    4.600000    0.502239    0.279293    0.246669    0.232441    0.160815    0.244125
    4.700000    1.278789    0.458995    0.679630    0.244985    0.251945   -0.002796
    4.800000    1.662484    1.223109    1.181646    0.050260    0.178710   -0.171312
    4.900000    1.174205    0.965546    1.237415   -0.208794    0.184893   -0.346861
    5.000000    0.610419    0.563125    1.316968    0.013482   -0.072804   -0.143058
    5.100000    2.407799    0.958083    1.329111   -0.245534    0.010698   -0.371728
    5.200000    2.626691    1.416888    2.172049   -0.399050    0.154558   -0.452940
    5.300000    1.619743    1.150089    2.101602   -0.038509   -0.167569   -0.507849
    5.400000    1.416479    1.654576    1.989535    0.080589   -0.449016   -0.132259
    5.500000    2.183667    1.657316    2.179171   -0.083603   -0.517726   -0.228548
    5.600000    2.219070    2.138995    2.183585    0.085266   -0.481572   -0.165247
    5.700000    2.312746    3.533295    3.199934   -0.221024   -0.551526   -0.027510
    5.800000    2.021535    3.176841    3.073433   -0.037822   -0.750245    0.447804
    5.900000    2.562943    3.544321    2.953962   -0.020234    0.017767    0.000365
    6.000000    2.320826    2.184660    2.351240   -0.027422   -0.140558    0.013366
    6.100000    3.587342    3.723250    2.567860    0.170106   -0.443736   -0.219392
    6.200000    2.859316    3.265153    2.872600   -0.279390   -0.511445   -0.289807
    6.300000    2.862856    3.247918    2.118209   -0.314410   -0.258746   -0.381696
    6.400000    3.436380    2.984555    2.087150   -0.302484   -0.088806   -0.304531
    6.500000    3.234378    2.628859    2.136607   -0.215962    0.013137   -0.264377
    6.600000    3.991161    3.258687    3.035980    0.285119    0.004555   -0.403046
    6.700000    3.997845    2.914005    3.437821   -0.009013   -0.369572    0.640148
    6.800000    3.926286    2.773002    2.901733   -0.233195    0.185111    0.260072
    6.900000    3.463190    2.542748    2.450560    0.075825    0.193080    0.168799
    7.000000    3.417596    2.697923    2.866935    0.050592    0.414506   -0.207627
    7.100000    4.837698    2.817786    3.889653    0.142126    0.360455    0.832223
    7.200000    3.499634    2.787412    2.766310    0.057420    0.358837    0.213903
    7.300000    2.900435    2.463017    2.358101   -0.410302    0.352981    0.110062
    7.400000    3.001492    2.516265    2.792151   -0.088341    0.357137    0.174968
    7.500000    2.758610    2.182032    2.481691    0.009178    0.401469   -0.021806
    7.600000    2.623933    2.120476    2.433738    0.038496    0.365235    0.104785
    7.700000    2.510034    2.099441    2.511789   -0.135243    0.430690    0.027025
    7.800000    2.696429    2.126910    2.800195   -0.240397    0.062501    0.268288
    7.900000    2.359770    2.033423    2.432784    0.167888    0.207697    0.089434
    8.000000    1.987488    1.790737    2.879448    0.043436    0.288259    0.065345
    8.100000    2.027276    1.909384    2.377757    0.009802    0.354088   -0.029130
    8.200000    1.958965    2.152435    1.987518    0.115313    0.255178    0.004594
    8.300000    1.998766    2.162395    2.128737    0.140396    0.023653   -0.256663
    8.400000    1.933996    2.242317    2.298338   -0.007634    0.159022   -0.385274
    8.500000    1.990788    2.242816    2.213544    0.015039    0.268441   -0.033322
    8.600000    2.012993    2.708922    2.306846    0.073290    0.371843   -0.057035
    8.700000    1.775152    2.220255    2.740962   -0.003488    0.026931   -0.092575
    8.800000    2.465786    2.557801    2.660662    0.289337    0.042171   -0.047760
    8.900000    2.024689    2.519830    2.750771    0.028667    0.017879   -0.068039
    9.000000    2.011393    2.400063    2.672753    0.039507    0.000273    0.069664
    9.100000    2.097400    2.353425    2.912172    0.089735   -0.063769    0.102155
    9.200000    2.137627    2.283427    2.760954    0.046213   -0.215488   -0.010542
    9.300000    2.458601    2.669859    2.849892    0.087016   -0.100229    0.064530
    9.400000    2.383810    2.513893    2.922259   -0.012334   -0.219646   -0.146773
    9.500000    2.402699    2.558670    3.094700    0.062919    0.025787    0.026342
    9.600000    2.571511    2.638542    2.979559    0.080011   -0.252614   -0.062832
    9.700000    2.287488    2.620961    2.827087   -0.064943   -0.169929    0.051287
    9.800000    2.486009    2.554874    3.170800   -0.143201   -0.267720    0.108617
    9.900000    2.254831    2.555893    2.810277   -0.236041   -0.197227   -0.008192
   10.000000    2.262818    2.661652    2.878297   -0.143665   -0.319920    0.157211
   10.100000    2.392764    2.328879    2.830605   -0.035936   -0.324906    0.032196
   10.200000    2.236326    2.672908    2.993963   -0.115707   -0.336866    0.066042
   10.300000    2.287597    2.263821    2.926999   -0.078565   -0.203533    0.059171
   10.400000    2.344524    2.444752    2.463211   -0.011540   -0.005426   -0.040273
   10.500000    2.650397    2.591432    2.969356    0.158789   -0.092033    0.001300
   10.600000    2.819699    2.633052    2.677180   -0.141634    0.059417    0.110439
   10.700000    3.132914    2.695209    2.635016    0.109047   -0.197735    0.073349
   10.800000    2.834760    2.296413    2.652439   -0.162612   -0.138093   -0.008685
   10.900000    2.905541    2.639808    2.614793   -0.129848   -0.190034   -0.099712
   11.000000    2.943866    2.493556    2.335011   -0.179206   -0.097817   -0.119478
   11.100000    3.161416    2.796145    2.421842   -0.111065   -0.121720   -0.114690
   11.200000    3.330449    2.420242    2.284261   -0.164421   -0.004128    0.027134
   11.300000    3.011048    2.520318    2.159988   -0.107695   -0.081460    0.034025
   11.400000    3.110014    2.836286    2.063389   -0.121635   -0.229278   -0.073123
   11.500000    3.233683    2.751523    2.146765    0.088235   -0.302504   -0.024550
   11.600000    2.994746    3.056629    2.171155   -0.174194   -0.178852   -0.095839
   11.700000    2.872575    2.823794    2.147716    0.063764   -0.193660   -0.040995
   11.800000    2.516155    2.849753    2.272843   -0.029067   -0.188530    0.140528
   11.900000    2.569757    2.762178    2.364834   -0.071947   -0.155645    0.016671
   12.000000    3.144722    2.963745    2.385561   -0.295722   -0.062368   -0.040718
   12.100000    2.801829    2.878244    2.451567    0.075896   -0.215936   -0.036538
   12.200000    2.908324    3.021340    2.830019   -0.120844   -0.361603   -0.011012
   12.300000    2.842058    3.059617    2.663826    0.107432   -0.286277    0.059292
   12.400000    2.714487    2.793889    2.671799    0.040715   -0.176752   -0.149051
   12.500000    2.898034    2.777208    2.464552    0.056630   -0.218501    0.039250
   12.600000    2.585060    2.556914    2.171822    0.024096   -0.135919    0.013520
   12.700000    2.642940    2.506483    2.126592   -0.106854   -0.109135    0.057476
   12.800000    2.551191    2.493862    2.234251   -0.086698   -0.083987    0.039821
   12.900000    2.310525    2.403982    2.218432    0.056951    0.025970    0.198264
   13.000000    2.167583    2.264117    2.071242   -0.006431   -0.039294    0.111177
   13.100000    2.241746    2.146999    2.200926    0.017105   -0.055698    0.127154
   13.200000    2.128956    2.127860    2.148145    0.035459    0.029823    0.074714
   13.300000    2.096937    2.285131    2.594135    0.017607   -0.078949    0.056366
   13.400000    2.082707    1.990910    2.210465   -0.012313    0.068807   -0.006554
   13.500000    2.291751    2.190338    2.262964    0.039869    0.092579    0.135002
   13.600000    2.073365    1.969146    1.996531   -0.062964    0.036079    0.050571
   13.700000    2.265943    2.372488    2.111485    0.109074   -0.030829    0.048826
   13.800000    2.074792    2.065843    2.256251    0.008308    0.023452    0.011266
   13.900000    2.162530    2.128701    2.176990    0.008765    0.245012   -0.079886
   14.000000    1.972130    2.337324    2.250852   -0.076776    0.094099    0.012195
   14.100000    1.837729    2.123118    1.936203    0.040163    0.157150   -0.001026
   14.500000    2.280360    2.272575    1.985629    0.031485    0.083946    0.036878
   15.000000    1.964214    2.050268    1.790051   -0.053098    0.088865   -0.022539
   15.500000    1.927046    1.839336    1.904311    0.074136    0.059484   -0.026766
   16.000000    1.766953    1.754257    1.927106   -0.083695    0.043075   -0.026172
   16.500000    1.902255    1.625984    1.640543    0.054954    0.146688    0.052409
   17.000000    1.620017    1.733488    1.552721    0.125189    0.202478    0.031142
   17.500000    1.551533    1.607722    1.568924    0.104799    0.079394   -0.033135
   18.000000    1.476923    1.574664    1.533953    0.001059    0.107302    0.043832
   18.500000    1.529947    1.515412    1.509946    0.020281    0.082942   -0.066770
   19.000000    1.340785    1.421171    1.307869    0.002790   -0.006587   -0.000045
   19.500000    1.287341    1.412206    1.228566   -0.045979    0.157086   -0.018915
   20.000000    1.270151    1.203011    1.250964    0.005521    0.099823   -0.028100
   20.500000    1.111331    1.089603    1.056044    0.023573    0.032116    0.023153
   21.000000    1.051489    0.967527    1.006422    0.035403   -0.017428   -0.009504
   21.500000    0.942481    0.869773    1.048371    0.004522   -0.054366    0.025468
   22.000000    1.021915    1.141492    2.018128    0.069210   -0.239741    0.094219
   22.500000    1.105416    1.373968    1.441416   -0.026945   -0.167797    0.055040
   23.000000    1.038282    1.174365    1.466234   -0.001267    0.351375    0.033649
   23.500000    1.096216    0.982131    0.939449   -0.027327    0.029699    0.018296
   24.000000    1.006897    0.830725    0.833869    0.044479   -0.040117    0.044210
```

Every transition under 30 eV was moved up by the 0.778 eV that brings the gap to HSE06's, with its dipole kept, and ε₁ was found again. That takes the mean static permittivity from 3.35 to 3.17, with principal values from 3.12 to 3.23.

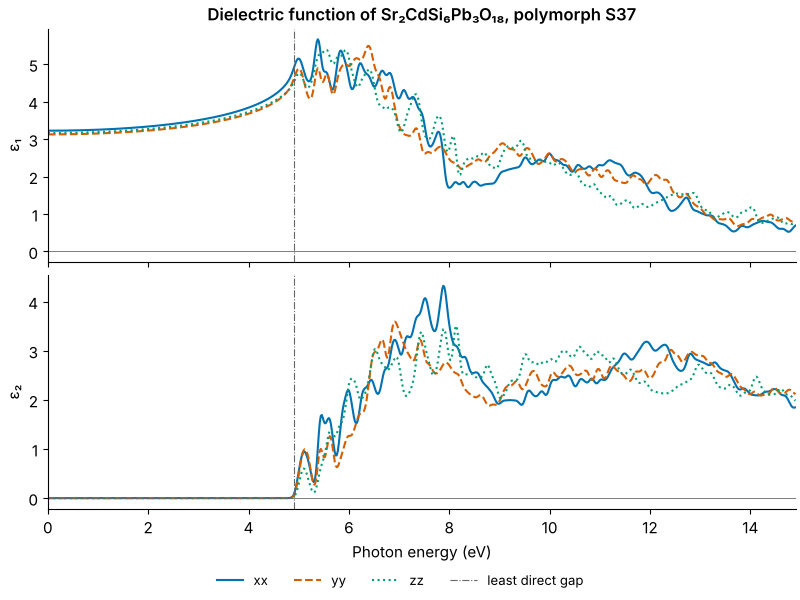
The real (top) and imaginary (bottom) diagonal parts of the dielectric tensor from independent transitions in r²SCAN+rVV10, moved up by 0.78 eV to HSE06's gap, smoothed by 0.05 eV.

The table gives the tensor that results, in the axes above, each value as a mean over 0.02 eV. The complex index is n + ik = √ε, the absorption coefficient is α = 4πk/λ, and the reflectance face on is |(√ε − 1)/(√ε + 1)|². In the table n, k and α are those of the mean of the tensor's diagonal, and R is the mean over its three principal polarisations.

| Energy (eV) | ε₁ xx | ε₁ yy | ε₁ zz | ε₁ xy | ε₁ xz | ε₁ yz | ε₂ xx | ε₂ yy | ε₂ zz | ε₂ xy | ε₂ xz | ε₂ yz | n | k | α (1/µm) | R (%) |
| --- | --- | --- | --- | --- | --- | --- | --- | --- | --- | --- | --- | --- | --- | --- | --- | --- |
| 0.0 | 3.23 | 3.13 | 3.16 | -0.01 | -0.02 | -0.01 | 0.00 | 0.00 | 0.00 | 0.00 | 0.00 | 0.00 | 1.781 | 0.000 | 0.00 | 7.9 |
| 0.5 | 3.23 | 3.13 | 3.17 | -0.01 | -0.02 | -0.01 | 0.00 | 0.00 | 0.00 | 0.00 | 0.00 | 0.00 | 1.783 | 0.000 | 0.00 | 7.9 |
| 1.0 | 3.25 | 3.15 | 3.19 | -0.01 | -0.02 | -0.01 | 0.00 | 0.00 | 0.00 | 0.00 | 0.00 | 0.00 | 1.788 | 0.000 | 0.00 | 8.0 |
| 1.5 | 3.29 | 3.18 | 3.22 | 0.00 | -0.02 | -0.01 | 0.00 | 0.00 | 0.00 | 0.00 | 0.00 | 0.00 | 1.797 | 0.000 | 0.00 | 8.1 |
| 2.0 | 3.34 | 3.23 | 3.27 | 0.00 | -0.02 | -0.01 | 0.00 | 0.00 | 0.00 | 0.00 | 0.00 | 0.00 | 1.810 | 0.000 | 0.00 | 8.3 |
| 2.5 | 3.41 | 3.29 | 3.34 | 0.00 | -0.02 | 0.00 | 0.00 | 0.00 | 0.00 | 0.00 | 0.00 | 0.00 | 1.829 | 0.000 | 0.00 | 8.6 |
| 3.0 | 3.51 | 3.38 | 3.43 | 0.00 | -0.02 | 0.00 | 0.00 | 0.00 | 0.00 | 0.00 | 0.00 | 0.00 | 1.854 | 0.000 | 0.00 | 9.0 |
| 3.5 | 3.64 | 3.50 | 3.55 | 0.00 | -0.03 | 0.00 | 0.00 | 0.00 | 0.00 | 0.00 | 0.00 | 0.00 | 1.888 | 0.000 | 0.00 | 9.5 |
| 4.0 | 3.84 | 3.68 | 3.73 | 0.00 | -0.03 | 0.01 | 0.00 | 0.00 | 0.00 | 0.00 | 0.00 | 0.00 | 1.936 | 0.000 | 0.00 | 10.2 |
| 4.1 | 3.89 | 3.72 | 3.77 | 0.00 | -0.03 | 0.01 | 0.00 | 0.00 | 0.00 | 0.00 | 0.00 | 0.00 | 1.948 | 0.000 | 0.00 | 10.3 |
| 4.2 | 3.95 | 3.77 | 3.82 | 0.01 | -0.03 | 0.01 | 0.00 | 0.00 | 0.00 | 0.00 | 0.00 | 0.00 | 1.961 | 0.000 | 0.00 | 10.5 |
| 4.3 | 4.01 | 3.83 | 3.88 | 0.01 | -0.03 | 0.02 | 0.00 | 0.00 | 0.00 | 0.00 | 0.00 | 0.00 | 1.976 | 0.000 | 0.00 | 10.8 |
| 4.4 | 4.08 | 3.89 | 3.94 | 0.01 | -0.04 | 0.02 | 0.00 | 0.00 | 0.00 | 0.00 | 0.00 | 0.00 | 1.993 | 0.000 | 0.00 | 11.0 |
| 4.5 | 4.17 | 3.97 | 4.01 | 0.02 | -0.04 | 0.03 | 0.00 | 0.00 | 0.00 | 0.00 | 0.00 | 0.00 | 2.011 | 0.000 | 0.00 | 11.3 |
| 4.6 | 4.27 | 4.05 | 4.09 | 0.02 | -0.04 | 0.04 | 0.00 | 0.00 | 0.00 | 0.00 | 0.00 | 0.00 | 2.033 | 0.000 | 0.00 | 11.6 |
| 4.7 | 4.39 | 4.16 | 4.18 | 0.03 | -0.04 | 0.06 | 0.00 | 0.00 | 0.00 | 0.00 | 0.00 | 0.00 | 2.060 | 0.000 | 0.00 | 12.0 |
| 4.8 | 4.56 | 4.31 | 4.30 | 0.05 | -0.03 | 0.09 | 0.00 | 0.00 | 0.00 | 0.00 | 0.00 | 0.00 | 2.095 | 0.000 | 0.00 | 12.5 |
| 4.9 | 4.85 | 4.56 | 4.49 | 0.11 | -0.02 | 0.17 | 0.00 | 0.00 | 0.00 | 0.00 | 0.00 | 0.00 | 2.153 | 0.000 | 0.00 | 13.4 |
| 5.0 | 5.27 | 5.00 | 4.87 | 0.05 | -0.05 | 0.36 | 0.56 | 0.46 | 0.26 | 0.27 | 0.08 | 0.25 | 2.249 | 0.095 | 4.79 | 14.9 |
| 5.1 | 4.81 | 4.58 | 4.56 | -0.21 | -0.07 | -0.04 | 1.09 | 1.12 | 0.72 | -0.03 | -0.03 | 0.56 | 2.168 | 0.225 | 11.64 | 14.2 |
| 5.2 | 4.52 | 4.11 | 4.34 | 0.08 | -0.02 | -0.30 | 0.74 | 0.87 | 0.32 | -0.05 | 0.10 | 0.13 | 2.085 | 0.155 | 8.16 | 12.6 |
| 5.3 | 4.80 | 4.25 | 4.72 | 0.15 | -0.08 | -0.06 | 0.11 | 0.09 | 0.03 | 0.02 | 0.03 | -0.01 | 2.142 | 0.018 | 0.97 | 13.2 |
| 5.4 | 6.49 | 5.54 | 5.42 | 0.59 | 0.04 | 0.27 | 1.53 | 1.10 | 0.53 | 0.85 | 0.59 | 0.47 | 2.421 | 0.218 | 11.93 | 17.7 |
| 5.5 | 4.68 | 4.48 | 5.33 | -0.38 | -0.46 | -0.33 | 1.02 | 0.29 | 0.72 | 0.25 | -0.01 | 0.18 | 2.202 | 0.153 | 8.53 | 14.3 |
| 5.6 | 4.74 | 4.78 | 5.48 | -0.43 | -0.41 | -0.19 | 1.76 | 1.36 | 1.43 | 0.01 | -0.23 | 0.24 | 2.261 | 0.335 | 19.03 | 15.8 |
| 5.7 | 4.12 | 3.93 | 4.87 | -0.23 | -0.16 | -0.47 | 0.83 | 0.54 | 1.11 | -0.17 | -0.35 | 0.10 | 2.085 | 0.198 | 11.46 | 12.7 |
| 5.8 | 5.54 | 4.85 | 5.35 | -0.27 | -0.10 | -0.34 | 0.92 | 0.65 | 1.66 | 0.02 | 0.07 | -0.07 | 2.302 | 0.234 | 13.73 | 16.0 |
| 5.9 | 4.86 | 5.02 | 5.45 | -0.24 | -0.30 | -0.28 | 1.83 | 0.95 | 1.49 | -0.28 | -0.39 | 0.11 | 2.282 | 0.312 | 18.64 | 16.0 |
| 6.0 | 4.43 | 4.80 | 5.29 | 0.28 | -0.24 | -0.49 | 2.62 | 1.37 | 2.55 | -0.09 | -0.71 | 0.17 | 2.252 | 0.483 | 29.39 | 16.7 |
| 6.1 | 4.28 | 5.19 | 4.74 | -0.10 | 0.27 | -0.78 | 1.68 | 1.40 | 2.33 | -0.18 | -0.39 | -0.42 | 2.214 | 0.407 | 25.17 | 15.6 |
| 6.2 | 5.18 | 5.19 | 4.29 | -0.22 | 0.16 | -0.30 | 1.30 | 1.74 | 1.85 | -0.12 | -0.13 | -0.44 | 2.240 | 0.365 | 22.91 | 15.7 |
| 6.3 | 4.77 | 5.17 | 4.63 | 0.18 | 0.21 | -0.31 | 2.20 | 1.65 | 2.18 | 0.04 | -0.22 | -0.52 | 2.249 | 0.446 | 28.49 | 16.4 |
| 6.4 | 4.74 | 5.61 | 4.96 | -0.12 | 0.25 | -0.26 | 2.28 | 2.46 | 2.45 | 0.05 | -0.14 | -0.54 | 2.318 | 0.518 | 33.57 | 17.8 |
| 6.5 | 4.23 | 4.57 | 4.31 | 0.14 | 0.44 | 0.05 | 2.13 | 3.44 | 3.45 | 0.01 | 0.11 | -0.89 | 2.199 | 0.684 | 45.07 | 17.9 |
| 6.6 | 4.61 | 4.54 | 3.64 | -0.09 | 0.02 | 0.55 | 2.06 | 3.12 | 2.77 | 0.00 | 0.49 | -0.55 | 2.155 | 0.615 | 41.11 | 16.9 |
| 6.7 | 4.91 | 3.88 | 3.72 | -0.24 | -0.24 | 0.22 | 2.92 | 3.60 | 2.85 | -0.26 | -0.17 | 0.16 | 2.165 | 0.721 | 48.93 | 17.8 |
| 6.8 | 4.97 | 4.90 | 4.07 | -0.16 | -0.09 | -0.15 | 2.53 | 2.81 | 2.63 | -0.09 | 0.02 | -0.30 | 2.236 | 0.594 | 40.95 | 17.4 |
| 6.9 | 4.37 | 4.01 | 3.97 | -0.43 | -0.08 | 0.00 | 3.04 | 3.55 | 2.73 | -0.10 | -0.10 | -0.46 | 2.154 | 0.722 | 50.46 | 17.7 |
| 7.0 | 4.00 | 3.40 | 3.16 | -0.07 | -0.13 | 0.34 | 3.24 | 3.47 | 2.91 | -0.31 | -0.42 | -0.49 | 2.036 | 0.788 | 55.90 | 17.3 |
| 7.1 | 4.63 | 3.07 | 3.34 | -0.04 | 0.18 | 0.33 | 3.23 | 3.07 | 2.00 | -0.34 | -0.37 | -0.30 | 2.035 | 0.679 | 48.89 | 16.0 |
| 7.2 | 3.91 | 3.04 | 3.87 | 0.04 | 0.18 | 0.30 | 3.17 | 3.08 | 2.07 | -0.41 | -0.30 | -0.26 | 2.019 | 0.687 | 50.12 | 16.1 |
| 7.3 | 4.30 | 3.24 | 4.28 | 0.22 | 0.20 | 0.34 | 3.57 | 2.73 | 2.29 | -0.18 | -0.40 | -0.05 | 2.099 | 0.682 | 50.48 | 16.8 |
| 7.4 | 3.58 | 3.29 | 4.31 | -0.02 | 1.13 | 0.10 | 3.58 | 3.35 | 3.05 | 0.27 | 0.02 | -0.10 | 2.088 | 0.796 | 59.72 | 18.2 |
| 7.5 | 3.59 | 2.52 | 2.94 | -0.12 | 0.03 | 0.60 | 4.31 | 2.81 | 2.94 | -0.18 | 0.32 | -0.27 | 1.940 | 0.864 | 65.68 | 17.4 |
| 7.6 | 2.64 | 2.69 | 2.90 | 0.15 | 0.08 | 0.53 | 3.86 | 2.99 | 2.85 | -0.28 | 0.12 | 0.18 | 1.869 | 0.866 | 66.68 | 16.8 |
| 7.7 | 2.83 | 2.69 | 3.31 | 0.34 | -0.02 | 0.34 | 3.47 | 2.57 | 2.35 | 0.31 | 0.06 | 0.12 | 1.871 | 0.747 | 58.32 | 15.0 |
| 7.8 | 3.35 | 2.76 | 3.65 | 0.01 | 0.45 | 0.27 | 4.10 | 2.58 | 2.92 | 0.00 | -0.01 | 0.22 | 1.977 | 0.809 | 63.99 | 16.9 |
| 7.9 | 2.18 | 2.68 | 2.87 | 0.10 | 0.31 | 0.53 | 5.03 | 2.81 | 3.99 | 0.33 | 1.18 | 0.58 | 1.909 | 1.033 | 82.69 | 19.3 |
| 8.0 | 1.82 | 2.44 | 2.61 | -0.34 | -0.43 | 0.21 | 3.52 | 2.71 | 2.86 | -0.03 | 0.10 | 0.52 | 1.744 | 0.868 | 70.41 | 16.1 |
| 8.1 | 1.99 | 2.40 | 3.89 | 0.13 | -0.20 | -0.08 | 2.94 | 2.55 | 3.39 | -0.30 | 0.00 | 0.25 | 1.845 | 0.802 | 65.83 | 15.8 |
| 8.2 | 1.64 | 2.27 | 1.63 | 0.07 | -0.34 | 0.21 | 3.08 | 2.62 | 2.58 | -0.27 | -0.08 | 0.52 | 1.607 | 0.858 | 71.32 | 14.7 |
| 8.3 | 2.08 | 2.26 | 2.47 | 0.16 | 0.10 | -0.04 | 3.02 | 2.25 | 2.54 | 0.02 | 0.05 | 0.41 | 1.692 | 0.770 | 64.79 | 13.7 |
| 8.4 | 1.68 | 2.32 | 2.59 | -0.05 | -0.15 | -0.13 | 2.48 | 2.02 | 2.28 | 0.00 | 0.00 | 0.27 | 1.635 | 0.692 | 58.89 | 12.2 |
| 8.5 | 1.91 | 2.34 | 2.39 | 0.06 | 0.17 | -0.27 | 2.56 | 2.08 | 2.44 | -0.13 | 0.11 | 0.24 | 1.651 | 0.715 | 61.63 | 12.6 |
| 8.6 | 1.68 | 2.50 | 2.42 | 0.39 | -0.08 | 0.01 | 2.63 | 2.22 | 2.65 | -0.13 | 0.26 | 0.14 | 1.663 | 0.752 | 65.53 | 13.5 |
| 8.7 | 1.82 | 2.37 | 2.78 | 0.09 | -0.20 | 0.03 | 2.33 | 2.13 | 2.46 | 0.18 | 0.00 | 0.30 | 1.673 | 0.689 | 60.78 | 12.3 |
| 8.8 | 1.88 | 2.59 | 2.06 | 0.01 | -0.24 | -0.05 | 2.23 | 1.85 | 2.69 | 0.01 | -0.03 | 0.41 | 1.630 | 0.692 | 61.70 | 12.1 |
| 8.9 | 1.80 | 2.60 | 2.33 | 0.10 | -0.19 | -0.27 | 2.06 | 1.91 | 2.56 | 0.07 | -0.10 | 0.30 | 1.639 | 0.664 | 59.93 | 11.7 |
| 9.0 | 2.07 | 2.76 | 2.34 | 0.04 | -0.26 | -0.19 | 1.81 | 1.89 | 1.78 | 0.12 | -0.06 | 0.23 | 1.643 | 0.556 | 50.70 | 10.0 |
| 9.1 | 2.13 | 2.92 | 2.67 | 0.00 | -0.11 | -0.11 | 1.99 | 2.34 | 2.05 | 0.11 | -0.25 | 0.15 | 1.720 | 0.618 | 57.00 | 11.6 |
| 9.2 | 2.24 | 2.77 | 2.86 | -0.01 | 0.08 | -0.11 | 2.08 | 2.38 | 2.62 | -0.04 | -0.39 | 0.25 | 1.753 | 0.673 | 62.76 | 12.7 |
| 9.3 | 2.22 | 2.78 | 2.85 | 0.12 | 0.11 | -0.26 | 2.16 | 2.42 | 2.65 | 0.05 | 0.02 | 0.24 | 1.757 | 0.686 | 64.69 | 13.0 |
| 9.4 | 2.20 | 2.32 | 2.99 | -0.03 | 0.07 | -0.42 | 2.06 | 2.30 | 2.33 | -0.02 | -0.04 | 0.25 | 1.711 | 0.651 | 62.05 | 12.2 |
| 9.5 | 2.65 | 2.73 | 2.83 | 0.10 | 0.08 | -0.34 | 1.99 | 2.29 | 3.17 | 0.06 | -0.03 | 0.06 | 1.793 | 0.691 | 66.58 | 13.4 |
| 9.6 | 2.29 | 2.78 | 2.53 | -0.09 | 0.02 | -0.25 | 2.22 | 2.57 | 2.60 | 0.19 | -0.06 | 0.04 | 1.742 | 0.707 | 68.83 | 13.1 |
| 9.7 | 2.41 | 2.59 | 2.49 | -0.06 | 0.14 | -0.42 | 2.08 | 2.62 | 2.81 | 0.06 | -0.03 | -0.08 | 1.736 | 0.720 | 70.81 | 13.3 |
| 9.8 | 2.58 | 2.31 | 2.43 | 0.00 | 0.05 | -0.35 | 2.08 | 2.37 | 2.58 | 0.06 | 0.03 | -0.04 | 1.707 | 0.687 | 68.20 | 12.5 |
| 9.9 | 2.29 | 2.39 | 2.29 | -0.16 | -0.08 | -0.29 | 2.09 | 2.35 | 2.92 | 0.01 | -0.07 | -0.02 | 1.689 | 0.726 | 72.88 | 12.9 |
| 10.0 | 2.77 | 2.82 | 2.51 | -0.01 | 0.07 | -0.29 | 2.30 | 2.44 | 2.92 | 0.08 | 0.03 | -0.29 | 1.791 | 0.713 | 72.29 | 13.7 |
| 10.1 | 2.39 | 2.32 | 2.25 | -0.08 | -0.10 | -0.23 | 2.35 | 2.61 | 2.67 | 0.08 | 0.02 | -0.14 | 1.698 | 0.749 | 76.66 | 13.4 |
| 10.2 | 2.49 | 2.47 | 2.37 | -0.04 | 0.08 | -0.14 | 2.46 | 2.48 | 2.97 | -0.08 | -0.11 | -0.21 | 1.738 | 0.759 | 78.46 | 13.9 |
| 10.3 | 2.28 | 2.47 | 2.11 | -0.06 | 0.06 | -0.14 | 2.31 | 2.57 | 3.10 | 0.03 | -0.06 | 0.08 | 1.701 | 0.782 | 81.62 | 14.0 |
| 10.4 | 2.11 | 2.30 | 1.97 | -0.11 | 0.11 | -0.15 | 2.52 | 2.73 | 2.94 | 0.12 | -0.07 | -0.14 | 1.671 | 0.816 | 86.05 | 14.3 |
| 10.5 | 2.10 | 2.05 | 2.15 | -0.15 | 0.01 | -0.26 | 2.14 | 2.56 | 2.83 | -0.04 | -0.03 | -0.22 | 1.639 | 0.766 | 81.52 | 13.2 |
| 10.6 | 2.31 | 2.16 | 1.92 | -0.06 | -0.03 | -0.02 | 2.52 | 2.57 | 3.29 | -0.09 | 0.02 | -0.16 | 1.680 | 0.831 | 89.33 | 14.7 |
| 10.7 | 2.24 | 2.18 | 1.86 | -0.03 | 0.09 | -0.09 | 2.49 | 2.66 | 3.05 | -0.14 | 0.07 | -0.15 | 1.663 | 0.821 | 89.02 | 14.4 |
| 10.8 | 2.47 | 1.85 | 1.67 | -0.02 | -0.12 | -0.09 | 2.40 | 2.40 | 2.80 | -0.14 | 0.04 | -0.29 | 1.616 | 0.783 | 85.76 | 13.5 |
| 10.9 | 2.07 | 2.31 | 1.86 | 0.03 | 0.03 | -0.12 | 2.29 | 2.45 | 3.03 | 0.04 | 0.14 | -0.29 | 1.643 | 0.789 | 87.12 | 13.6 |
| 11.0 | 2.45 | 1.96 | 1.48 | -0.04 | -0.04 | 0.12 | 2.55 | 2.69 | 2.87 | -0.11 | 0.07 | -0.34 | 1.629 | 0.831 | 92.67 | 14.5 |
| 11.1 | 2.38 | 2.15 | 1.44 | 0.01 | 0.05 | 0.14 | 2.37 | 2.27 | 3.04 | -0.06 | 0.06 | -0.30 | 1.617 | 0.791 | 89.02 | 13.8 |
| 11.2 | 2.55 | 2.27 | 1.62 | 0.08 | 0.02 | 0.08 | 2.53 | 2.65 | 2.64 | -0.06 | -0.03 | -0.04 | 1.662 | 0.784 | 88.98 | 13.9 |
| 11.3 | 2.40 | 1.90 | 1.20 | -0.13 | 0.07 | 0.03 | 2.67 | 2.51 | 2.89 | -0.02 | 0.03 | -0.17 | 1.595 | 0.844 | 96.64 | 14.7 |
| 11.4 | 2.32 | 1.83 | 1.21 | 0.03 | 0.07 | -0.08 | 2.63 | 2.54 | 2.53 | -0.06 | 0.20 | 0.01 | 1.568 | 0.819 | 94.62 | 13.9 |
| 11.5 | 2.06 | 1.76 | 1.29 | -0.07 | -0.12 | -0.06 | 2.94 | 2.53 | 2.54 | 0.16 | 0.06 | -0.19 | 1.560 | 0.855 | 99.68 | 14.4 |
| 11.6 | 1.98 | 1.92 | 1.32 | -0.13 | -0.12 | -0.01 | 2.84 | 2.50 | 2.68 | -0.20 | -0.06 | -0.20 | 1.570 | 0.851 | 100.11 | 14.4 |
| 11.7 | 2.14 | 2.06 | 1.06 | -0.09 | -0.05 | 0.05 | 2.90 | 2.65 | 2.42 | -0.12 | -0.14 | -0.16 | 1.571 | 0.845 | 100.20 | 14.5 |
| 11.8 | 2.12 | 1.99 | 1.26 | -0.06 | -0.01 | -0.04 | 2.97 | 2.48 | 2.27 | -0.15 | -0.13 | -0.16 | 1.568 | 0.820 | 98.04 | 13.8 |
| 11.9 | 1.85 | 1.69 | 1.22 | 0.01 | 0.25 | -0.01 | 3.26 | 2.72 | 2.49 | -0.14 | 0.04 | -0.15 | 1.553 | 0.910 | 109.70 | 15.5 |
| 12.0 | 1.52 | 1.94 | 1.18 | 0.06 | 0.04 | 0.00 | 3.17 | 2.41 | 2.26 | -0.16 | 0.02 | -0.01 | 1.513 | 0.863 | 104.94 | 14.4 |
| 12.1 | 1.51 | 2.03 | 1.30 | 0.04 | -0.03 | -0.05 | 2.94 | 2.54 | 2.22 | -0.11 | 0.06 | -0.04 | 1.524 | 0.842 | 103.27 | 14.0 |
| 12.2 | 1.53 | 1.90 | 1.39 | 0.14 | 0.03 | -0.09 | 2.99 | 2.77 | 2.10 | -0.13 | -0.06 | -0.21 | 1.529 | 0.855 | 105.78 | 14.2 |
| 12.3 | 1.33 | 1.93 | 1.40 | 0.01 | 0.01 | 0.09 | 3.07 | 2.75 | 2.06 | 0.09 | -0.04 | -0.25 | 1.517 | 0.867 | 108.06 | 14.4 |
| 12.4 | 1.00 | 1.81 | 1.49 | 0.15 | 0.04 | -0.03 | 2.92 | 3.14 | 2.18 | -0.09 | -0.07 | -0.12 | 1.506 | 0.912 | 114.67 | 15.4 |
| 12.5 | 1.09 | 1.57 | 1.59 | 0.01 | 0.11 | -0.09 | 2.67 | 2.83 | 2.24 | 0.08 | -0.09 | -0.33 | 1.477 | 0.873 | 110.62 | 14.4 |
| 12.6 | 1.24 | 1.31 | 1.51 | -0.08 | 0.01 | 0.10 | 2.57 | 2.94 | 2.37 | -0.07 | 0.13 | -0.25 | 1.468 | 0.895 | 114.30 | 14.8 |
| 12.7 | 1.43 | 1.62 | 1.52 | -0.16 | -0.04 | 0.21 | 2.59 | 2.89 | 2.33 | -0.21 | -0.01 | -0.10 | 1.506 | 0.864 | 111.18 | 14.3 |
| 12.8 | 1.19 | 1.47 | 1.49 | 0.24 | 0.08 | -0.08 | 3.12 | 3.01 | 2.42 | -0.21 | 0.01 | -0.12 | 1.509 | 0.944 | 122.53 | 16.1 |
| 12.9 | 1.06 | 1.25 | 1.64 | 0.07 | 0.05 | -0.07 | 2.75 | 2.87 | 2.62 | 0.09 | -0.08 | -0.29 | 1.477 | 0.930 | 121.55 | 15.7 |
| 13.0 | 0.95 | 1.07 | 1.14 | 0.14 | 0.00 | 0.21 | 2.75 | 2.91 | 2.70 | -0.02 | -0.05 | -0.27 | 1.421 | 0.981 | 129.30 | 16.8 |
| 13.1 | 0.94 | 0.90 | 1.05 | 0.09 | -0.03 | 0.25 | 2.72 | 2.89 | 2.49 | 0.04 | -0.05 | -0.26 | 1.384 | 0.975 | 129.50 | 16.6 |
| 13.2 | 0.97 | 0.98 | 1.07 | 0.13 | 0.19 | 0.23 | 2.66 | 2.81 | 2.63 | 0.09 | -0.11 | -0.14 | 1.394 | 0.968 | 129.57 | 16.5 |
| 13.3 | 0.84 | 0.76 | 0.87 | 0.05 | 0.12 | 0.33 | 2.83 | 2.58 | 2.38 | 0.06 | 0.05 | -0.10 | 1.331 | 0.974 | 131.36 | 16.7 |
| 13.4 | 0.80 | 0.89 | 1.04 | -0.08 | 0.17 | 0.22 | 2.62 | 2.55 | 2.25 | -0.03 | 0.04 | -0.14 | 1.330 | 0.929 | 126.16 | 15.6 |
| 13.5 | 0.70 | 0.83 | 1.11 | 0.15 | 0.13 | 0.29 | 2.60 | 2.43 | 2.16 | 0.02 | 0.07 | -0.05 | 1.310 | 0.915 | 125.18 | 15.3 |
| 13.6 | 0.57 | 0.92 | 1.05 | 0.09 | 0.15 | 0.22 | 2.58 | 2.61 | 2.36 | -0.05 | 0.09 | -0.11 | 1.323 | 0.951 | 131.04 | 16.2 |
| 13.7 | 0.54 | 0.73 | 0.88 | -0.05 | -0.03 | 0.13 | 2.31 | 2.41 | 2.23 | -0.03 | 0.16 | 0.02 | 1.253 | 0.925 | 128.44 | 15.5 |
| 13.8 | 0.71 | 0.69 | 0.99 | 0.12 | 0.02 | 0.18 | 2.12 | 2.18 | 2.04 | 0.03 | 0.11 | -0.03 | 1.236 | 0.855 | 119.65 | 13.9 |
| 13.9 | 0.63 | 0.73 | 1.06 | 0.01 | -0.08 | 0.18 | 2.23 | 2.20 | 2.19 | -0.02 | 0.12 | -0.06 | 1.257 | 0.879 | 123.79 | 14.4 |
| 14.0 | 0.67 | 0.83 | 1.21 | 0.02 | -0.01 | 0.13 | 2.02 | 1.98 | 2.06 | 0.03 | 0.07 | -0.02 | 1.248 | 0.809 | 114.84 | 12.8 |
| 14.1 | 0.72 | 0.79 | 1.02 | 0.04 | 0.01 | 0.32 | 2.07 | 2.20 | 2.57 | 0.02 | 0.03 | 0.01 | 1.280 | 0.891 | 127.27 | 14.7 |
| 14.2 | 0.82 | 0.93 | 0.77 | -0.01 | 0.05 | 0.15 | 2.09 | 2.04 | 2.33 | -0.04 | 0.06 | 0.01 | 1.254 | 0.858 | 123.46 | 13.8 |
| 14.3 | 0.78 | 0.90 | 0.81 | 0.00 | -0.03 | 0.17 | 2.19 | 2.12 | 2.20 | -0.01 | 0.14 | 0.09 | 1.256 | 0.864 | 125.21 | 14.0 |
| 14.4 | 0.82 | 1.09 | 0.91 | 0.08 | -0.08 | 0.16 | 2.18 | 2.15 | 2.11 | -0.07 | 0.06 | 0.05 | 1.282 | 0.838 | 122.35 | 13.3 |
| 14.5 | 0.70 | 0.82 | 0.91 | 0.01 | -0.07 | 0.20 | 2.18 | 2.30 | 2.06 | 0.08 | 0.05 | -0.02 | 1.252 | 0.870 | 127.84 | 14.2 |
| 14.6 | 0.59 | 0.86 | 0.86 | 0.02 | -0.13 | 0.31 | 2.11 | 2.14 | 2.38 | -0.03 | 0.00 | 0.09 | 1.247 | 0.887 | 131.23 | 14.8 |
| 14.7 | 0.58 | 0.89 | 0.69 | 0.02 | -0.04 | 0.15 | 2.14 | 2.08 | 2.05 | 0.00 | -0.07 | 0.24 | 1.211 | 0.863 | 128.62 | 14.1 |
| 14.8 | 0.48 | 0.73 | 0.67 | 0.12 | 0.00 | 0.07 | 1.87 | 2.21 | 2.16 | -0.01 | 0.02 | 0.02 | 1.183 | 0.879 | 131.79 | 14.6 |
| 14.9 | 0.72 | 0.85 | 0.84 | 0.11 | -0.02 | 0.05 | 1.86 | 2.09 | 1.97 | 0.10 | 0.00 | 0.14 | 1.212 | 0.814 | 122.99 | 12.8 |
| 15.0 | 0.70 | 0.73 | 0.75 | 0.03 | -0.05 | 0.09 | 1.91 | 2.11 | 2.19 | 0.15 | 0.05 | 0.09 | 1.208 | 0.856 | 130.13 | 13.8 |
| 15.5 | 0.64 | 0.55 | 0.72 | -0.02 | 0.04 | 0.03 | 1.91 | 2.09 | 1.88 | 0.01 | 0.00 | 0.16 | 1.161 | 0.844 | 132.64 | 13.7 |
| 16.0 | 0.78 | 0.69 | 0.83 | -0.04 | 0.08 | 0.07 | 1.92 | 1.76 | 1.75 | -0.03 | -0.02 | 0.00 | 1.170 | 0.774 | 125.47 | 11.9 |
| 16.5 | 0.51 | 0.53 | 0.67 | -0.04 | 0.02 | 0.03 | 1.96 | 2.00 | 2.01 | 0.02 | 0.16 | 0.13 | 1.150 | 0.866 | 144.80 | 14.4 |
| 17.0 | 0.47 | 0.45 | 0.44 | 0.09 | 0.00 | 0.15 | 1.77 | 1.71 | 1.71 | 0.01 | -0.01 | 0.02 | 1.058 | 0.818 | 140.97 | 13.8 |
| 17.5 | 0.33 | 0.57 | 0.31 | 0.06 | -0.08 | 0.12 | 1.78 | 1.73 | 1.79 | -0.02 | 0.03 | 0.17 | 1.053 | 0.839 | 148.87 | 14.5 |
| 18.0 | 0.47 | 0.36 | 0.42 | -0.04 | -0.02 | -0.11 | 1.60 | 1.74 | 1.59 | 0.09 | 0.06 | 0.17 | 1.028 | 0.800 | 145.91 | 13.4 |
| 18.5 | 0.39 | 0.37 | 0.58 | 0.02 | -0.03 | -0.07 | 1.53 | 1.60 | 1.59 | 0.05 | -0.08 | 0.03 | 1.021 | 0.771 | 144.61 | 12.8 |
| 19.0 | 0.42 | 0.30 | 0.31 | 0.04 | -0.04 | -0.05 | 1.53 | 1.44 | 1.53 | 0.01 | -0.01 | 0.15 | 0.971 | 0.773 | 148.79 | 13.4 |
| 19.5 | 0.21 | 0.31 | 0.34 | -0.01 | 0.08 | -0.07 | 1.50 | 1.41 | 1.28 | 0.10 | -0.01 | -0.02 | 0.924 | 0.753 | 148.88 | 13.5 |
| 20.0 | 0.12 | 0.26 | 0.42 | -0.03 | 0.01 | 0.00 | 1.30 | 1.32 | 1.21 | 0.03 | 0.00 | 0.00 | 0.886 | 0.721 | 146.13 | 13.2 |
| 20.5 | 0.38 | 0.27 | 0.52 | 0.01 | 0.02 | -0.05 | 1.24 | 1.28 | 1.26 | 0.03 | -0.02 | 0.03 | 0.926 | 0.682 | 141.69 | 11.4 |
| 21.0 | 0.21 | 0.22 | 0.33 | 0.01 | 0.01 | -0.11 | 1.25 | 1.11 | 1.15 | -0.01 | 0.02 | -0.03 | 0.851 | 0.689 | 146.60 | 12.9 |
| 21.5 | 0.18 | 0.27 | 0.43 | -0.03 | 0.03 | -0.11 | 1.09 | 1.03 | 1.06 | -0.02 | -0.02 | 0.04 | 0.836 | 0.634 | 138.26 | 11.6 |
| 22.0 | 0.18 | 0.26 | 0.40 | -0.06 | 0.04 | -0.07 | 1.01 | 1.12 | 1.04 | 0.02 | -0.02 | -0.11 | 0.828 | 0.637 | 141.94 | 11.7 |
| 22.5 | 0.39 | 0.45 | 0.65 | -0.05 | 0.00 | -0.11 | 0.82 | 0.89 | 0.99 | -0.01 | 0.05 | -0.04 | 0.874 | 0.514 | 117.14 | 7.7 |
| 23.0 | 0.73 | 0.65 | 0.40 | 0.07 | -0.01 | 0.13 | 1.26 | 1.15 | 1.92 | 0.00 | 0.04 | -0.08 | 1.038 | 0.695 | 162.09 | 10.4 |
| 23.5 | 0.30 | 0.02 | 0.33 | 0.00 | -0.02 | 0.35 | 1.05 | 1.03 | 1.33 | -0.01 | -0.06 | 0.14 | 0.830 | 0.686 | 163.40 | 14.7 |
| 24.0 | 0.10 | 0.07 | -0.07 | 0.01 | -0.02 | -0.13 | 1.07 | 0.91 | 1.11 | 0.02 | 0.02 | 0.01 | 0.729 | 0.705 | 171.53 | 16.4 |
| 24.5 | 0.14 | 0.01 | -0.02 | 0.02 | 0.04 | -0.13 | 0.99 | 0.80 | 0.97 | 0.02 | 0.00 | 0.03 | 0.694 | 0.660 | 164.00 | 16.2 |
| 25.0 | 0.17 | 0.11 | 0.13 | 0.00 | 0.05 | -0.10 | 1.05 | 0.90 | 1.08 | 0.00 | -0.03 | -0.06 | 0.759 | 0.665 | 168.42 | 14.3 |

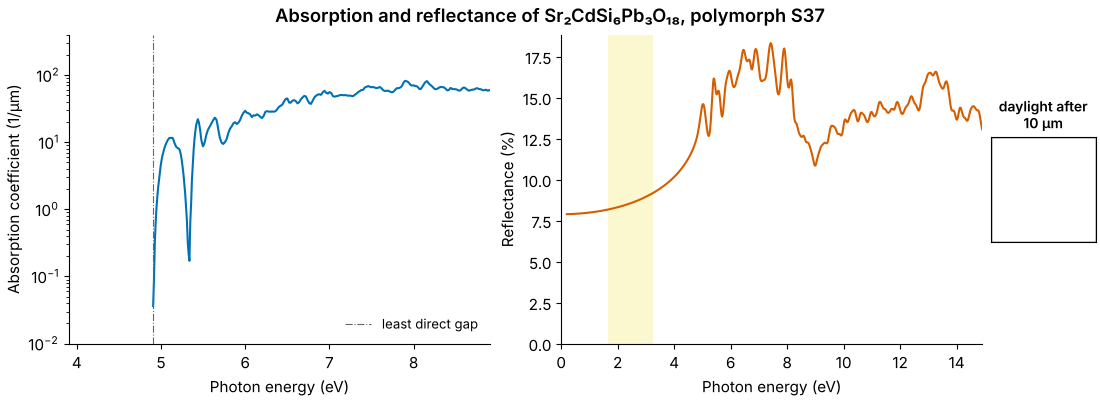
The absorption coefficient of the mean permittivity (left), and the reflectance face on as a mean over polarisations, smoothed by 0.05 eV (middle), moved up by 0.78 eV to HSE06's gap. Yellow marks the visible range. The square is the colour of daylight after 10 µm of the crystal, with no loss to reflection.

Daylight that has passed 10 µm of the crystal has the CIELAB coordinates L* 100, a* 0, b* 0, which is colourless. With no shift it has L* 100, a* 0, b* 0, which is colourless. Daylight and the eye are the CIE's standards, D65 and the observer of 1931.

These are the most prominent peaks of the mean ε₂ between bands below 15 eV, after smoothing by 0.1 eV. The shares are those of the transitions within 0.25 eV of each, by the shells on which they start and end.

| Energy (eV) | ε₂ | Largest shares |
| --- | --- | --- |
| 5.12 | 0.65 | O p → Pb p 30%, O p → O p 15% and Pb s → Pb p 10% |
| 7.46 | 3.31 | O p → Pb p 40% and O p → O p 19% |
| 12.94 | 2.78 | O p → Sr d 26% and O p → O p 20% |

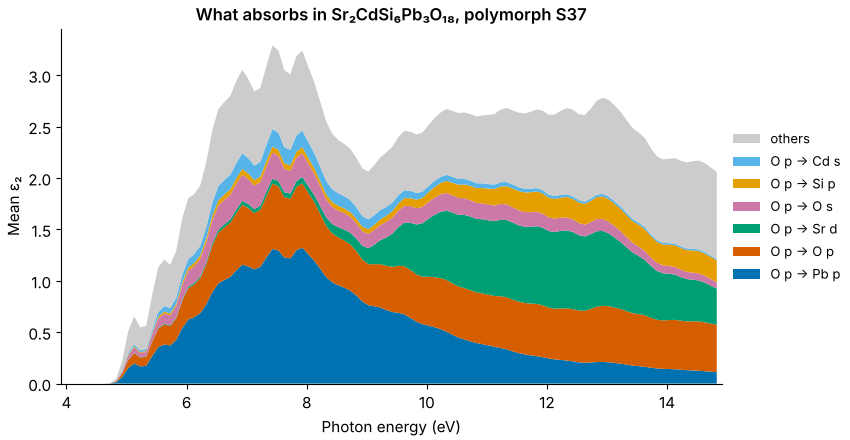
The mean ε₂, moved up by 0.78 eV to HSE06's gap, smoothed by 0.1 eV and split by the shells on which its transitions start and end. The shares are those at the coarser mesh's points, by the states' weights in the atoms' spheres.

#### Energy loss and films

A fast electron loses energy in proportion to −Im(1/ε), which peaks at a plasmon, where ε₁ passes through zero. A peak at which ε₁ stays far from zero comes from transitions between bands, and the main plasmon can lie above the range shown. Local fields, which are left out, move such peaks, and transitions above 30 eV count here only by their static part. The curve is highest near the end of its range, and isn't reliable there, since local fields can damp such a rise strongly and the calculated bands are running out.

A free-standing film of thickness d passes the share |(1 − r²) e^(iδ) / (1 − r² e^(2iδ))|² of the light, with r = (√ε − 1)/(√ε + 1) and δ = 2π √ε d/λ. The table gives it in %, for the mean permittivity.

| Wavelength (nm) | 50 nm | 200 nm | 1000 nm |
| --- | --- | --- | --- |
| 193 | 12.1 | 0.1 | 0.0 |
| 248 | 71.0 | 26.2 | 0.6 |
| 355 | 68.7 | 93.5 | 72.2 |
| 405 | 70.0 | 90.3 | 89.6 |
| 486 | 73.9 | 70.8 | 71.0 |
| 589 | 78.7 | 85.0 | 91.6 |
| 656 | 81.4 | 96.3 | 71.8 |
| 1064 | 91.2 | 78.3 | 76.0 |
| 1550 | 95.5 | 73.0 | 80.0 |
| 2500 | 98.2 | 81.5 | 73.9 |

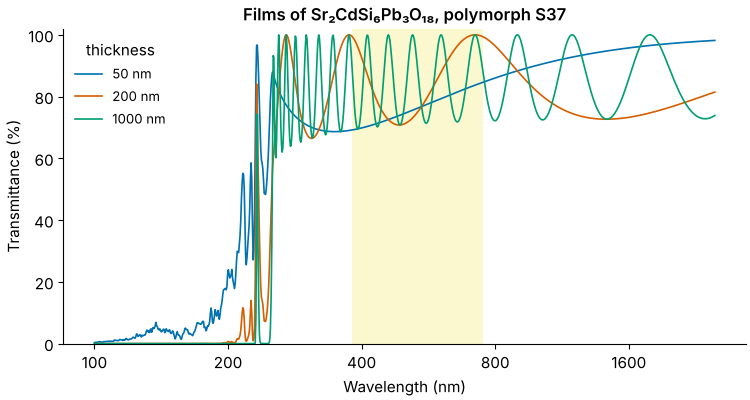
The transmittance of free-standing films of fine grains, with their interference fringes, moved up by 0.78 eV to HSE06's gap. Yellow marks the visible range.

#### Refractive index

Under the gap the principal indices are the roots of the tensor's eigenvalues, and the birefringence is the greatest less the least. The lattice's part, which lowers the index in the infrared, is left out.

| Wavelength (nm) | Least | Middle | Greatest | Mean | Birefringence |
| --- | --- | --- | --- | --- | --- |
| 355 | 1.871 | 1.882 | 1.910 | 1.887 | 0.039 |
| 405 | 1.842 | 1.853 | 1.878 | 1.858 | 0.036 |
| 486 | 1.816 | 1.827 | 1.850 | 1.831 | 0.034 |
| 589 | 1.799 | 1.810 | 1.832 | 1.814 | 0.032 |
| 656 | 1.793 | 1.804 | 1.825 | 1.807 | 0.032 |
| 1064 | 1.777 | 1.787 | 1.807 | 1.791 | 0.030 |
| 1550 | 1.772 | 1.782 | 1.802 | 1.785 | 0.030 |
| 2500 | 1.769 | 1.780 | 1.799 | 1.783 | 0.030 |
| 5000 | 1.768 | 1.778 | 1.798 | 1.781 | 0.030 |

The Abbe number is (n₅₈₉ − 1)/(n₄₈₆ − n₆₅₆) = 0.8138/0.02404 = 34. Infrared phonons and excitons, which are missing, would both lower it.

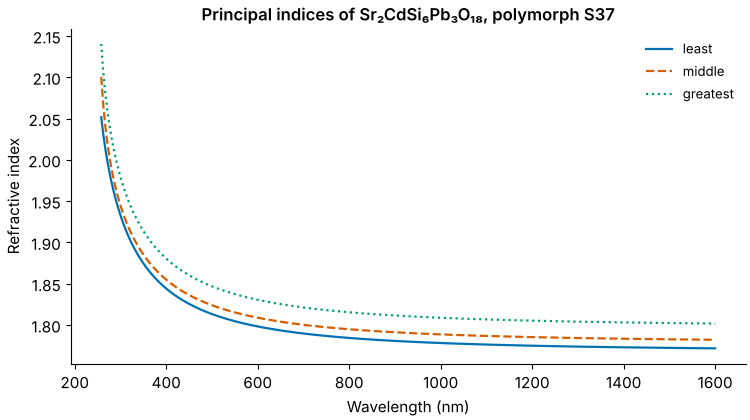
The three principal refractive indices where the crystal doesn't absorb by direct transitions, moved up by 0.78 eV to HSE06's gap. The lattice's part is left out.

Up to 3.68 eV the mean permittivity fits Sellmeier's form n² = 1.9753 + 1.1973 λ²/(λ² − 0.03095), with λ in µm, and misses by 2.9e-04 as a root mean square. From it come the group index, n − λ dn/dλ, and the dispersion of the group velocity, λ³/(2πc²) d²n/dλ². The lattice's part, which turns the dispersion negative in the infrared, is left out.

| Wavelength (nm) | Index | Group index | Dispersion (fs²/mm) |
| --- | --- | --- | --- |
| 355 | 1.887 | 2.161 | 715 |
| 405 | 1.858 | 2.042 | 508 |
| 486 | 1.831 | 1.945 | 346 |
| 589 | 1.814 | 1.885 | 248 |
| 656 | 1.807 | 1.862 | 211 |
| 1064 | 1.791 | 1.810 | 113 |
| 1550 | 1.786 | 1.794 | 74 |
| 2500 | 1.783 | 1.786 | 45 |

#### Excitons

The band structure's run gave the edges' curvatures along x, y and z, as inverse masses in units of the free electron's: 0.215, 0.110, 0.157 for holes and 0.619, 0.446, 0.840 for electrons. Their means are 0.161 and 0.635, so the reduced mass is μ = 1/(0.161 + 0.635) = 1.257. With the electronic permittivity ε = 3.17, the hydrogen model binds an exciton by 13.606 eV × μ/ε² = 1699 meV, at a radius of 0.529 Å × ε/μ = 1.3 Å. That radius is under 8 Å, the least at which the model is trusted here, so the number only says that the exciton is tightly bound.

#### Error bars

Each value was found again from the coarser mesh's spectrum, and with the gap raised by its own error bar. Its error bar is the root of the sum of the two changes' squares. That covers the sampling of the Brillouin zone alone, and not along a₃, where both meshes have the same count. The last column has each value with r²SCAN+rVV10's own gap, and so shows how much it hangs on the functional. Neither covers excitons, local fields or the lattice's motion.

|  | Finer mesh | Coarser mesh | Gap raised by its error bar | ± | With no shift |
| --- | --- | --- | --- | --- | --- |
| Mean electronic permittivity after the shift | 3.172 | 3.174 | 3.158 | 0.014 | 3.354 |
| Least principal permittivity | 3.125 | 3.124 | 3.111 | 0.013 | 3.301 |
| Greatest principal permittivity | 3.231 | 3.237 | 3.216 | 0.016 | 3.421 |
| Mean index at 589 nm | 1.8138 | 1.8144 | 1.8091 | 0.0047 | 1.8767 |
| Birefringence at 589 nm without local fields | 0.0324 | 0.0345 | 0.0321 | 0.0021 | 0.0366 |
| Abbe number | 33.8 | 33.8 | 34.6 | 0.7 | 25.3 |
| Energy at which absorption first reaches 1 per µm (eV) | 4.945 | 4.922 | 5.010 | 0.069 | 4.172 |
| Absorption 0.5 eV above the least direct gap (1/µm) | 14.22 | 22.09 | 14.53 | 7.88 | 12.20 |
| Absorption 1 eV above the least direct gap (1/µm) | 18.96 | 22.25 | 19.29 | 3.31 | 16.33 |
| Reflectance at 589 nm (%) | 8.37 | 8.37 | 8.30 | 0.07 | 9.29 |

The error bar of HSE06's gaps is the 0.0656 eV between its two meshes, and covers the mesh alone.

#### Limits

The shift rests on HSE06. Another hybrid can give another gap, which the error bars don't cover.

The exciton's radius is too small for the hydrogen model, so its binding is only a rough size.

Local fields differ between the axes, so they can change the birefringence by far more than its error bar here. A self-consistent response to a field includes them, and this spectrum doesn't.

The search for the band edges of S37 (P-1) left out the spectrum's 2×2×2 mesh, which has a higher valence top and a lower conduction bottom. These are VASP's levels there in r²SCAN+rVV10.

```
 k-point     8 :       0.5000    0.5000    0.5000
  band No.  band energies     occupation
    211       2.8326      2.00000
    212       2.8990      2.00000
    213       6.9539      0.00000
    214       7.0365      0.00000
```

With them the gap is 6.9539 − 2.8990 = 4.055 eV and not 4.129, so HSE06's gap or the shift may be off by about as much.

```

mean index at 589 nm: 1.854, not 1.814 (2% more)
local fields are still left out, and the other values, tables and pictures keep the first bands
wall time: 956 s on 16 CPU cores (AMD EPYC)
```

Further known sources of error: the limited number of empty bands.

## Carrier masses of Sr2CdSi6Pb3O18 (S37)

The bands are VASP's, in r²SCAN, with a Hubbard U where the polymorph has one.

The values are those of state S37, which stands for the polymorph.

### The bands

The cell, in Å, is the one relaxed in r²SCAN+rVV10, with 60 atoms. Tensors below are in its Cartesian frame, directions in square brackets are the nearest short multiples of its vectors, within 8°, and k-points are fractions of its reciprocal vectors.

```
    8.4378     0.0136     0.0022
   -1.7340     9.9028     0.0220
   -0.0422    -3.9213    10.0173
```

The density was found in r²SCAN without spin–orbit coupling, in VASP, with plane waves to 500 eV on a 3×3×3 mesh. rVV10, which serves the forces, is left out.

VASP printed these iterations, with the energy, its change and the residuals:

```
       N       E                     dE             d eps       ncg     rms          rms(c)
DAV:   1    -0.937424995920E+03   -0.93742E+03   -0.12004E+01 10408   0.160E+01    0.174E+01
DAV:   2    -0.937390014322E+03    0.34982E-01   -0.75845E-01 12872   0.395E+00    0.105E+01
DAV:   3    -0.937380895852E+03    0.91185E-02   -0.36861E-01 12912   0.221E+00    0.122E+00
DAV:   4    -0.937365558860E+03    0.15337E-01   -0.83003E-02 12960   0.135E+00    0.702E-01
DAV:   5    -0.937365634756E+03   -0.75896E-04   -0.14095E-02 13000   0.412E-01    0.267E-01
DAV:   6    -0.937365335705E+03    0.29905E-03   -0.13325E-03 11208   0.177E-01    0.104E-01
DAV:   7    -0.937365416954E+03   -0.81249E-04   -0.24580E-04  6056   0.837E-02    0.610E-02
DAV:   8    -0.937365420762E+03   -0.38080E-05   -0.13480E-04  5488   0.917E-02    0.351E-02
DAV:   9    -0.937365408427E+03    0.12335E-04   -0.77220E-05  5448   0.617E-02    0.725E-03
DAV:  10    -0.937365400531E+03    0.78954E-05   -0.36472E-05  5200   0.415E-02
   1 F= -.93736540E+03 E0= -.93736540E+03  d E =-.235400E-62
```

Transport needs the bands' slopes within a few kT of each edge, which a uniform mesh smooths over where a valley is narrow. So the levels were found on a 6×6×4 mesh, and its spacing was then halved, up to three times, wherever a band bends sharply near an edge. That gave 96 distinct k-points, 76 of them on the uniform mesh. 16 valence and 7 conduction bands come within 1.2 eV of the edges, and BoltzTraP2 fitted each by a Fourier series that reaches 102 Å in real space. The density, the levels and the fit took 7368 s on 16 CPUs (AMD EPYC).

These are the levels in eV that VASP returned at those k-points, beginning with the nearest to either edge. V1 is the highest valence level and C1 the lowest conduction level.

| k | V3 | V2 | V1 | C1 | C2 | C3 |
| --- | --- | --- | --- | --- | --- | --- |
| (0.5, 0.5, 0.5) | 2.4928 | 2.8485 | 2.9134 | 7.0313 | 7.1182 | 7.5518 |
| (0.5, 0.417, 0.5) | 2.4930 | 2.8473 | 2.9113 | 7.0341 | 7.1240 | 7.5481 |
| (0.5, 0.417, −0.375) | 2.4881 | 2.8465 | 2.9113 | 7.0592 | 7.1420 | 7.5744 |
| (0.5, 0.333, −0.375) | 2.4894 | 2.8467 | 2.9098 | 7.0706 | 7.1569 | 7.5711 |
| (0.5, 0.5, 0.375) | 2.4872 | 2.8440 | 2.9091 | 7.0529 | 7.1377 | 7.5686 |
| (0.5, 0.333, −0.25) | 2.4760 | 2.8417 | 2.9060 | 7.1398 | 7.2091 | 7.6358 |
| (0.5, 0.333, 0.5) | 2.4939 | 2.8440 | 2.9057 | 7.0425 | 7.1391 | 7.5391 |
| (0.417, 0.5, 0.5) | 2.4853 | 2.8465 | 2.9056 | 7.0445 | 7.1249 | 7.5595 |
| (0.5, 0.25, −0.375) | 2.4910 | 2.8444 | 2.9047 | 7.0855 | 7.1772 | 7.5613 |
| (0.417, −0.417, 0.5) | 2.4843 | 2.8445 | 2.9042 | 7.0440 | 7.1338 | 7.5620 |
| (0.417, −0.417, 0.375) | 2.4834 | 2.8421 | 2.9040 | 7.0488 | 7.1557 | 7.5883 |
| (0.5, 0.417, 0.375) | 2.4867 | 2.8399 | 2.9036 | 7.0532 | 7.1447 | 7.5560 |
| (0.417, 0.417, 0.5) | 2.4865 | 2.8460 | 2.9030 | 7.0505 | 7.1279 | 7.5500 |
| (0.417, 0.333, −0.375) | 2.4818 | 2.8467 | 2.9019 | 7.1083 | 7.1468 | 7.5687 |
| (0.5, 0.167, −0.25) | 2.4785 | 2.8424 | 2.9016 | 7.1762 | 7.2543 | 7.6075 |
| (0.417, 0.5, −0.375) | 2.4773 | 2.8437 | 2.9013 | 7.0842 | 7.1362 | 7.5775 |
| (0.417, −0.333, 0.5) | 2.4840 | 2.8406 | 2.8993 | 7.0494 | 7.1520 | 7.5577 |
| (0.5, 0.5, 0.25) | 2.4728 | 2.8329 | 2.8989 | 7.1168 | 7.1913 | 7.6118 |
| (0.417, −0.25, 0.375) | 2.4830 | 2.8398 | 2.8979 | 7.0711 | 7.2016 | 7.5783 |
| (0.5, 0, 0) | 2.4539 | 2.8392 | 2.8975 | 7.3780 | 7.4432 | 7.5277 |
| (0.5, 0.25, 0.5) | 2.4954 | 2.8396 | 2.8975 | 7.0561 | 7.1571 | 7.5291 |
| (0.417, 0.333, 0.5) | 2.4878 | 2.8433 | 2.8969 | 7.0618 | 7.1408 | 7.5370 |
| (0.5, 0.333, 0.375) | 2.4870 | 2.8355 | 2.8959 | 7.0612 | 7.1598 | 7.5419 |
| (0.417, 0.417, 0.375) | 2.4836 | 2.8377 | 2.8939 | 7.0506 | 7.1554 | 7.5550 |
| (0.5, 0.167, 0) | 2.4533 | 2.8338 | 2.8937 | 7.3715 | 7.4152 | 7.4722 |
| (0.417, −0.25, 0.5) | 2.4844 | 2.8359 | 2.8917 | 7.0607 | 7.1727 | 7.5500 |
| (0.417, −0.333, −0.375) | 2.4758 | 2.8333 | 2.8908 | 7.0829 | 7.1609 | 7.5688 |
| (0.5, 0, 0.25) | 2.4779 | 2.8350 | 2.8888 | 7.1998 | 7.2730 | 7.5546 |
| (0.5, 0.167, 0.5) | 2.4971 | 2.8356 | 2.8888 | 7.0733 | 7.1703 | 7.5214 |
| (0.5, 0.333, 0) | 2.4511 | 2.8229 | 2.8873 | 7.3227 | 7.3550 | 7.4236 |
| (0.5, 0.333, 0.25) | 2.4713 | 2.8260 | 2.8865 | 7.1289 | 7.2154 | 7.5682 |
| (0.5, 0.5, 0) | 2.4495 | 2.8176 | 2.8848 | 7.2970 | 7.3148 | 7.4188 |
| (0.333, 0.5, 0.5) | 2.4657 | 2.8409 | 2.8845 | 7.0818 | 7.1434 | 7.5777 |
| (0.333, −0.333, 0.25) | 2.4615 | 2.8277 | 2.8812 | 7.0958 | 7.2275 | 7.6730 |
| (0.5, 0.167, 0.25) | 2.4741 | 2.8272 | 2.8806 | 7.1753 | 7.2517 | 7.5345 |
| (0.5, 0, 0.5) | 2.4991 | 2.8318 | 2.8795 | 7.0976 | 7.1741 | 7.5166 |
| (0.333, 0.167, −0.25) | 2.4627 | 2.8346 | 2.8791 | 7.1846 | 7.3044 | 7.5678 |
| (0.333, −0.333, 0.5) | 2.4617 | 2.8344 | 2.8787 | 7.0800 | 7.1772 | 7.5910 |
| (0.333, −0.167, 0.25) | 2.4549 | 2.8296 | 2.8774 | 7.1263 | 7.2963 | 7.6777 |
| (0.333, −0.167, 0) | 2.4453 | 2.8226 | 2.8763 | 7.2684 | 7.3179 | 7.5481 |
| (0.333, 0.333, 0.5) | 2.4688 | 2.8385 | 2.8757 | 7.1052 | 7.1555 | 7.5458 |
| (0.333, 0, 0) | 2.4440 | 2.8308 | 2.8755 | 7.2699 | 7.3955 | 7.6103 |
| (0.333, 0.333, −0.25) | 2.4545 | 2.8383 | 2.8754 | 7.1646 | 7.2680 | 7.5903 |
| (0.333, 0, −0.25) | 2.4601 | 2.8242 | 2.8728 | 7.1944 | 7.3099 | 7.5378 |
| (0.333, 0.5, 0.25) | 2.4625 | 2.8228 | 2.8677 | 7.0905 | 7.2050 | 7.6221 |
| (0.333, 0.5, −0.25) | 2.4462 | 2.8311 | 2.8662 | 7.1595 | 7.2305 | 7.6020 |
| (0.333, −0.333, 0) | 2.4424 | 2.8126 | 2.8650 | 7.2460 | 7.2664 | 7.4964 |
| (0.333, −0.167, −0.25) | 2.4506 | 2.8167 | 2.8650 | 7.1774 | 7.2806 | 7.5324 |
| (0.333, −0.167, 0.5) | 2.4598 | 2.8256 | 2.8643 | 7.1039 | 7.2196 | 7.5773 |
| (0.333, −0.333, −0.25) | 2.4449 | 2.8197 | 2.8622 | 7.1607 | 7.2407 | 7.5592 |
| (0.333, 0.167, 0) | 2.4394 | 2.8298 | 2.8607 | 7.2702 | 7.3997 | 7.6004 |
| (0.333, 0.167, 0.5) | 2.4683 | 2.8302 | 2.8597 | 7.1392 | 7.1905 | 7.5250 |
| (0.333, 0, 0.25) | 2.4478 | 2.8262 | 2.8593 | 7.1641 | 7.3404 | 7.5869 |
| (0.333, 0, 0.5) | 2.4629 | 2.8237 | 2.8541 | 7.1396 | 7.2193 | 7.5430 |
| (0, 0, 0) | 2.4025 | 2.8059 | 2.8150 | 7.0945 | 7.4299 | 7.4512 |
| (0.333, 0.5, 0) | 2.4362 | 2.8122 | 2.8501 | 7.2323 | 7.2775 | 7.5027 |
| (0.333, 0.333, 0.25) | 2.4559 | 2.8226 | 2.8460 | 7.1228 | 7.2434 | 7.5639 |
| (0.333, 0.333, 0) | 2.4332 | 2.8224 | 2.8453 | 7.2582 | 7.3288 | 7.5527 |
| (0, 0.167, 0) | 2.4185 | 2.7924 | 2.8112 | 7.1030 | 7.3685 | 7.4676 |
| (0.333, 0.167, 0.25) | 2.4478 | 2.8246 | 2.8405 | 7.1690 | 7.3089 | 7.5246 |
| (0.167, 0, 0) | 2.4097 | 2.8127 | 2.8354 | 7.1424 | 7.3878 | 7.5464 |
| (0.167, −0.167, 0.25) | 2.4200 | 2.8090 | 2.8343 | 7.1311 | 7.3161 | 7.6178 |
| (0.167, 0.167, −0.25) | 2.4248 | 2.8158 | 2.8319 | 7.1499 | 7.4360 | 7.4970 |
| (0.167, −0.333, 0.25) | 2.4306 | 2.8105 | 2.8319 | 7.1211 | 7.2411 | 7.5982 |
| (0.167, −0.167, 0) | 2.4182 | 2.8076 | 2.8294 | 7.1470 | 7.3057 | 7.5556 |
| (0.167, 0.333, −0.25) | 2.4220 | 2.8135 | 2.8291 | 7.1459 | 7.3785 | 7.5032 |
| (0.167, 0.5, 0.5) | 2.4203 | 2.8250 | 2.8290 | 7.1821 | 7.2164 | 7.5778 |
| (0.167, 0.167, 0) | 2.4209 | 2.8008 | 2.8266 | 7.1503 | 7.4045 | 7.5024 |
| (0.167, 0, 0.25) | 2.4224 | 2.7962 | 2.8260 | 7.1631 | 7.3718 | 7.5992 |
| (0.167, 0, −0.25) | 2.4129 | 2.8064 | 2.8251 | 7.1674 | 7.4255 | 7.4944 |
| (0.167, 0.333, 0.5) | 2.4205 | 2.8202 | 2.8237 | 7.2031 | 7.2383 | 7.5481 |
| (0.167, −0.333, 0.5) | 2.4188 | 2.8181 | 2.8221 | 7.1803 | 7.2493 | 7.6137 |
| (0, 0.333, 0) | 2.4212 | 2.7681 | 2.7988 | 7.1244 | 7.3088 | 7.4384 |
| (0.167, 0.5, −0.25) | 2.4031 | 2.8019 | 2.8181 | 7.1646 | 7.3237 | 7.5153 |
| (0.167, −0.167, −0.25) | 2.4141 | 2.7935 | 2.8170 | 7.1796 | 7.3608 | 7.5068 |
| (0, 0.5, 0.5) | 2.4008 | 2.8026 | 2.8168 | 7.2141 | 7.3029 | 7.5235 |
| (0.167, 0.5, 0.25) | 2.4323 | 2.8041 | 2.8165 | 7.1399 | 7.2174 | 7.5730 |
| (0.167, 0.167, 0.25) | 2.4245 | 2.7815 | 2.8163 | 7.1929 | 7.3374 | 7.5719 |
| (0.167, 0.167, 0.5) | 2.4120 | 2.8044 | 2.8156 | 7.2506 | 7.2677 | 7.5387 |
| (0, 0.333, 0.5) | 2.4072 | 2.7921 | 2.8141 | 7.2317 | 7.3266 | 7.5230 |
| (0.167, −0.167, 0.5) | 2.4180 | 2.8044 | 2.8133 | 7.2035 | 7.2958 | 7.6157 |
| (0.167, −0.333, −0.25) | 2.4156 | 2.7910 | 2.8129 | 7.1809 | 7.3163 | 7.5288 |
| (0.167, −0.333, 0) | 2.4276 | 2.7946 | 2.8119 | 7.1591 | 7.2467 | 7.5262 |
| (0, 0, 0.25) | 2.4159 | 2.7832 | 2.8113 | 7.1617 | 7.4518 | 7.4806 |
| (0, 0.333, −0.25) | 2.4170 | 2.7992 | 2.8111 | 7.1387 | 7.3246 | 7.5072 |
| (0, 0.167, −0.25) | 2.4075 | 2.8031 | 2.8110 | 7.1387 | 7.3893 | 7.5221 |
| (0.167, 0.333, 0.25) | 2.4219 | 2.7862 | 2.8109 | 7.1791 | 7.2603 | 7.5647 |
| (0.167, 0, 0.5) | 2.4134 | 2.7970 | 2.8107 | 7.2462 | 7.2957 | 7.5735 |
| (0.167, 0.333, 0) | 2.4145 | 2.7840 | 2.8100 | 7.1664 | 7.3249 | 7.4891 |
| (0, 0.167, 0.5) | 2.4183 | 2.7731 | 2.8079 | 7.2761 | 7.3610 | 7.5114 |
| (0, 0.5, 0.25) | 2.4107 | 2.7780 | 2.8073 | 7.1664 | 7.3057 | 7.4719 |
| (0, 0.167, 0.25) | 2.4270 | 2.7622 | 2.8070 | 7.1907 | 7.4057 | 7.4702 |
| (0, 0.5, 0) | 2.4014 | 2.7561 | 2.7917 | 7.1380 | 7.2895 | 7.4139 |
| (0, 0, 0.5) | 2.4231 | 2.7643 | 2.8047 | 7.3153 | 7.3539 | 7.5049 |
| (0, 0.333, 0.25) | 2.4164 | 2.7594 | 2.8041 | 7.1964 | 7.3393 | 7.4614 |
| (0.167, 0.5, 0) | 2.4145 | 2.7833 | 2.8010 | 7.1698 | 7.2565 | 7.4961 |

BoltzTraP2 returned 2.9133 eV for the valence band's top and 7.0314 eV for the conduction band's bottom. Their difference is a gap of 4.118 eV, against 4.129 eV in the run that relaxed the cell, which had rVV10 and other settings. A semilocal gap is too narrow, and a hybrid functional widens it by mixing in exact exchange. In separate runs in our DFT code, the dielectric-dependent hybrid of r²SCAN made this state's gap 2.136 eV wider than r²SCAN did, so for transport the two sides were moved that much further apart. That matters only for carriers that heat excites across it, and leaves the masses as they are.

A series can swing between its points, so 32 further k-points beside the edges were calculated and kept out of the fit:

| k | V1 calculated | V1 fitted | C1 calculated | C1 fitted |
| --- | --- | --- | --- | --- |
| (0.322, 0.488, −0.493) | 2.8806 | 2.8804 | 7.0922 | 7.0912 |
| (0.325, −0.455, 0.461) | 2.8822 | 2.8817 | 7.0739 | 7.0759 |
| (0.365, 0.469, 0.476) | 2.8927 | 2.8928 | 7.0619 | 7.0625 |
| (0.392, −0.394, 0.398) | 2.8998 | 2.8997 | 7.0491 | 7.0488 |
| (0.322, −0.345, −0.493) | 2.8753 | 2.8751 | 7.0872 | 7.0869 |
| (0.325, −0.288, 0.461) | 2.8751 | 2.8746 | 7.0806 | 7.0813 |
| (0.365, −0.364, 0.476) | 2.8912 | 2.8913 | 7.0597 | 7.0598 |
| (0.392, −0.227, 0.398) | 2.8905 | 2.8904 | 7.0718 | 7.0716 |
| (0.488, 0.155, −0.493) | 2.8877 | 2.8878 | 7.0778 | 7.0778 |
| (0.491, 0.212, 0.461) | 2.8900 | 2.8901 | 7.0655 | 7.0652 |
| (−0.468, 0.136, 0.476) | 2.8844 | 2.8845 | 7.0802 | 7.0795 |
| (−0.441, 0.273, 0.398) | 2.8905 | 2.8906 | 7.0738 | 7.0731 |
| (0.488, 0.155, −0.243) | 2.9010 | 2.9010 | 7.1908 | 7.1877 |
| (0.491, 0.212, −0.289) | 2.9038 | 2.9038 | 7.1436 | 7.1409 |
| (−0.468, 0.136, −0.274) | 2.8972 | 2.8973 | 7.1509 | 7.1544 |
| (−0.441, 0.273, −0.352) | 2.9035 | 2.9036 | 7.0760 | 7.0760 |
| (0.488, 0.321, −0.493) | 2.9047 | 2.9048 | 7.0459 | 7.0460 |
| (0.491, 0.378, 0.461) | 2.9067 | 2.9067 | 7.0381 | 7.0380 |
| (−0.468, 0.302, 0.476) | 2.9007 | 2.9007 | 7.0474 | 7.0477 |
| (−0.441, 0.439, 0.398) | 2.9038 | 2.9038 | 7.0611 | 7.0626 |
| (0.488, 0.321, −0.243) | 2.9053 | 2.9052 | 7.1541 | 7.1524 |
| (0.491, 0.378, −0.289) | 2.9075 | 2.9074 | 7.1101 | 7.1076 |
| (−0.468, 0.302, −0.274) | 2.9064 | 2.9066 | 7.1153 | 7.1176 |
| (−0.441, 0.439, −0.352) | 2.9062 | 2.9063 | 7.0539 | 7.0537 |
| (0.488, 0.488, 0.257) | 2.8984 | 2.8985 | 7.1069 | 7.1074 |
| (0.491, −0.455, 0.211) | 2.8982 | 2.8983 | 7.1442 | 7.1502 |
| (−0.468, 0.469, 0.226) | 2.8938 | 2.8935 | 7.1474 | 7.1454 |
| (−0.441, −0.394, 0.148) | 2.8899 | 2.8886 | 7.2289 | 7.2303 |
| (0.488, 0.488, −0.493) | 2.9132 | 2.9132 | 7.0320 | 7.0320 |
| (0.491, −0.455, 0.461) | 2.9130 | 2.9130 | 7.0342 | 7.0343 |
| (−0.468, 0.469, 0.476) | 2.9116 | 2.9116 | 7.0352 | 7.0357 |
| (−0.441, −0.394, 0.398) | 2.9075 | 2.9075 | 7.0746 | 7.0772 |

Over all the bands, weighted by how near each level is to its edge, the root mean square miss is 1.2 meV. The series doesn't overshoot the calculated edges.

### Valleys and band edges

A valley is a minimum of a band's distance from the gap. Minima with a barrier of under 15 meV between them count as one valley, which is placed at a point of symmetry if it holds one, and its depth is that of its lowest point. These lie within 0.3 eV of their edge. Copies are those that symmetry makes, less any that are joined in that way, and more copies or bands hold more carriers at the same energy.

| Carriers | k | Depth (eV) | Copies | Bands |
| --- | --- | --- | --- | --- |
| holes | (0.5, 0.5, 0.5) | 0.000 | 1 | 1 |
| holes | (0.5, 0.5, 0.5) | 0.065 | 1 | 1 |
| electrons | (0.5, 0.5, 0.5) | 0.000 | 1 | 1 |
| electrons | (0, 0, 0) | 0.063 | 1 | 1 |
| electrons | (0.5, 0.5, 0.5) | 0.087 | 1 | 1 |

The highest valence band is 0.12 eV wide among the calculated points, and the lowest conduction band 0.35 eV.

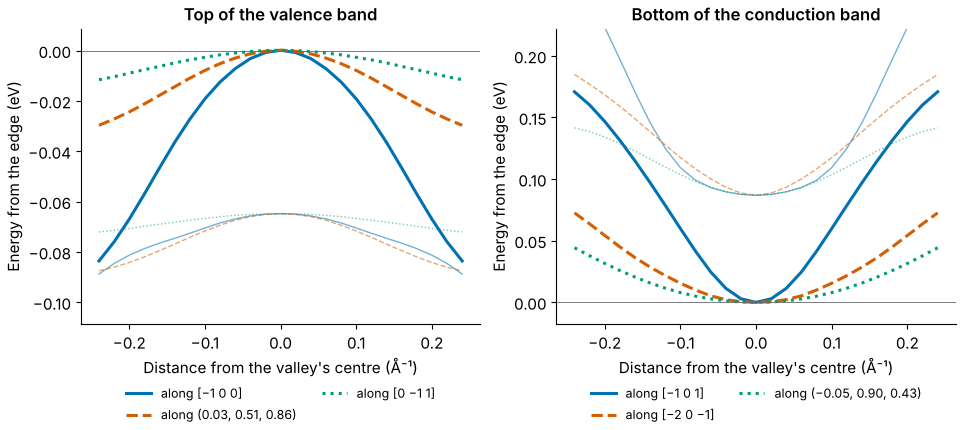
The interpolated bands of Sr2CdSi6Pb3O18 (S37) near each edge, in r²SCAN, along the three principal axes of that side's conductivity. Thick lines are the band at the edge, and thin ones any of the next three that come into view. The two panels have their own scales.

The band at the holes' edge, in eV from that edge, through k = (0.5, 0.5, 0.5):

| Distance (Å⁻¹) | Along [−1 0 0] | Along (0.03, 0.51, 0.86) | Along [0 −1 1] |
| --- | --- | --- | --- |
| −0.24 | −0.0836 | −0.0297 | −0.0116 |
| −0.22 | −0.0760 | −0.0272 | −0.0104 |
| −0.20 | −0.0670 | −0.0244 | −0.0090 |
| −0.18 | −0.0570 | −0.0212 | −0.0076 |
| −0.16 | −0.0466 | −0.0178 | −0.0063 |
| −0.14 | −0.0365 | −0.0144 | −0.0049 |
| −0.12 | −0.0273 | −0.0110 | −0.0037 |
| −0.10 | −0.0192 | −0.0079 | −0.0027 |
| −0.08 | −0.0125 | −0.0052 | −0.0017 |
| −0.06 | −0.0072 | −0.0030 | −0.0010 |
| −0.04 | −0.0032 | −0.0013 | −0.0004 |
| −0.02 | −0.0008 | −0.0003 | 0.0000 |
| 0.00 | 0.0001 | 0.0001 | 0.0001 |
| 0.02 | −0.0008 | −0.0003 | 0.0000 |
| 0.04 | −0.0032 | −0.0013 | −0.0004 |
| 0.06 | −0.0072 | −0.0030 | −0.0010 |
| 0.08 | −0.0125 | −0.0052 | −0.0017 |
| 0.10 | −0.0192 | −0.0079 | −0.0027 |
| 0.12 | −0.0273 | −0.0110 | −0.0037 |
| 0.14 | −0.0365 | −0.0144 | −0.0049 |
| 0.16 | −0.0466 | −0.0178 | −0.0063 |
| 0.18 | −0.0570 | −0.0212 | −0.0076 |
| 0.20 | −0.0670 | −0.0244 | −0.0090 |
| 0.22 | −0.0760 | −0.0272 | −0.0104 |
| 0.24 | −0.0836 | −0.0297 | −0.0116 |

Its rise is its mean move away from the gap at ±0.04 Å⁻¹, and a parabola has m/mₑ = 3.81 eV Å² × k² over that rise. These masses are the fitted series' at this one point, and the next section's average over all the warm carriers. A rise that is smaller than the fit's miss of 1.2 meV gives only a rough one.

| Along | Rise (meV) | Mass (mₑ) |
| --- | --- | --- |
| [−1 0 0] | 3.30 | 1.8 |
| (0.03, 0.51, 0.86) | 1.40 | 4.4 |
| [0 −1 1] | 0.50 | 12 |

The band at the electrons' edge, in eV from that edge, through k = (0.5, 0.5, 0.5):

| Distance (Å⁻¹) | Along [−1 0 1] | Along [−2 0 −1] | Along (−0.05, 0.90, 0.43) |
| --- | --- | --- | --- |
| −0.24 | 0.1708 | 0.0725 | 0.0442 |
| −0.22 | 0.1601 | 0.0636 | 0.0377 |
| −0.20 | 0.1467 | 0.0542 | 0.0315 |
| −0.18 | 0.1314 | 0.0449 | 0.0257 |
| −0.16 | 0.1147 | 0.0362 | 0.0204 |
| −0.14 | 0.0970 | 0.0285 | 0.0156 |
| −0.12 | 0.0786 | 0.0216 | 0.0114 |
| −0.10 | 0.0598 | 0.0154 | 0.0078 |
| −0.08 | 0.0414 | 0.0099 | 0.0049 |
| −0.06 | 0.0246 | 0.0052 | 0.0027 |
| −0.04 | 0.0113 | 0.0021 | 0.0011 |
| −0.02 | 0.0028 | 0.0004 | 0.0002 |
| 0.00 | −0.0001 | −0.0001 | −0.0001 |
| 0.02 | 0.0028 | 0.0004 | 0.0002 |
| 0.04 | 0.0113 | 0.0021 | 0.0011 |
| 0.06 | 0.0246 | 0.0052 | 0.0027 |
| 0.08 | 0.0414 | 0.0099 | 0.0049 |
| 0.10 | 0.0598 | 0.0154 | 0.0078 |
| 0.12 | 0.0786 | 0.0216 | 0.0114 |
| 0.14 | 0.0970 | 0.0285 | 0.0156 |
| 0.16 | 0.1147 | 0.0362 | 0.0204 |
| 0.18 | 0.1314 | 0.0449 | 0.0257 |
| 0.20 | 0.1467 | 0.0542 | 0.0315 |
| 0.22 | 0.1601 | 0.0636 | 0.0377 |
| 0.24 | 0.1708 | 0.0725 | 0.0442 |

Its rises and masses are found in the same way. A rise that is smaller than the fit's miss gives only a rough mass.

| Along | Rise (meV) | Mass (mₑ) |
| --- | --- | --- |
| [−1 0 1] | 11.40 | 0.53 |
| [−2 0 −1] | 2.20 | 2.8 |
| (−0.05, 0.90, 0.43) | 1.20 | 5.1 |

### Effective masses

The mass that counts for conduction averages over every valley and band that the carriers occupy. With one time τ between collisions, σ = ne²τ/m, so the calculated σ/τ and n give the tensor 1/m without any knowledge of τ.

For holes at 300 K, BoltzTraP2 returned these densities and conductivities, with σ/τ in 10¹⁶ S/(m s):

| Fermi level into the band (eV) | Holes per cm³ | xx | xy | xz | yy | yz | zz |
| --- | --- | --- | --- | --- | --- | --- | --- |
| −0.270 | 1.26×10¹⁶ | 0.0108 | 0.0000 | −0.0003 | 0.0007 | 0.0007 | 0.0016 |
| −0.250 | 2.73×10¹⁶ | 0.0234 | −0.0001 | −0.0007 | 0.0016 | 0.0016 | 0.0034 |
| −0.230 | 5.93×10¹⁶ | 0.0507 | −0.0002 | −0.0015 | 0.0035 | 0.0035 | 0.0073 |
| −0.210 | 1.28×10¹⁷ | 0.1099 | −0.0004 | −0.0033 | 0.0076 | 0.0075 | 0.0159 |
| −0.190 | 2.78×10¹⁷ | 0.2382 | −0.0009 | −0.0071 | 0.0164 | 0.0163 | 0.0344 |
| −0.170 | 6.03×10¹⁷ | 0.5162 | −0.0021 | −0.0155 | 0.0356 | 0.0353 | 0.0746 |
| −0.150 | 1.31×10¹⁸ | 1.1180 | −0.0044 | −0.0335 | 0.0771 | 0.0764 | 0.1615 |
| −0.130 | 2.83×10¹⁸ | 2.4194 | −0.0096 | −0.0724 | 0.1668 | 0.1653 | 0.3494 |
| −0.110 | 6.12×10¹⁸ | 5.2251 | −0.0206 | −0.1559 | 0.3599 | 0.3568 | 0.7538 |
| −0.090 | 1.32×10¹⁹ | 11.2367 | −0.0436 | −0.3337 | 0.7723 | 0.7658 | 1.6181 |
| −0.070 | 2.83×10¹⁹ | 23.9489 | −0.0898 | −0.7039 | 1.6381 | 1.6257 | 3.4353 |
| −0.050 | 5.98×10¹⁹ | 50.1044 | −0.1747 | −1.4409 | 3.3942 | 3.3740 | 7.1313 |

Between those rows, the 1.0×10¹⁷ holes per cm³ of a net doping of 10¹⁷ have this σ/τ, in the same unit:

```
    0.085586    -0.000341    -0.002564
   -0.000341     0.005907     0.005853
   -0.002564     0.005853     0.012367
```

Dividing by ne²/mₑ = 0.2818, also in that unit, gives 1/m in 1/mₑ:

```
    0.30372    -0.00121    -0.00910
   -0.00121     0.02096     0.02077
   -0.00910     0.02077     0.04389
```

Its principal masses are 3.3 along [1 0 0], 18 along (0.03, 0.51, 0.86) and over 30 along [0 1 −1]. The conductivity mass of grains side by side is their harmonic mean, 8.14 mₑ. The Fermi level lies 0.216 eV from the edge, inside the gap, where one parabolic band of free electrons would hold 5.79×10¹⁵ per cm³. The density-of-states mass is therefore (1.00×10¹⁷/5.79×10¹⁵)^(2/3) = 6.68 mₑ.

With four different tenths of the k-points left out of the fit, though never the two at the edges, the conductivity mass is 8.173, 8.201, 8.156 and 8.178. Its largest change, 0.062 mₑ, is taken as the error from the sampling.

For electrons at 300 K, BoltzTraP2 returned these densities and conductivities, with σ/τ in 10¹⁶ S/(m s):

| Fermi level into the band (eV) | Electrons per cm³ | xx | xy | xz | yy | yz | zz |
| --- | --- | --- | --- | --- | --- | --- | --- |
| −0.230 | 1.16×10¹⁶ | 0.0214 | 0.0064 | −0.0117 | 0.0110 | −0.0108 | 0.0272 |
| −0.210 | 2.50×10¹⁶ | 0.0464 | 0.0138 | −0.0255 | 0.0239 | −0.0233 | 0.0589 |
| −0.190 | 5.43×10¹⁶ | 0.1006 | 0.0299 | −0.0552 | 0.0519 | −0.0506 | 0.1277 |
| −0.170 | 1.18×10¹⁷ | 0.2180 | 0.0647 | −0.1196 | 0.1125 | −0.1096 | 0.2767 |
| −0.150 | 2.55×10¹⁷ | 0.4722 | 0.1402 | −0.2591 | 0.2436 | −0.2375 | 0.5995 |
| −0.130 | 5.52×10¹⁷ | 1.0222 | 0.3034 | −0.5608 | 0.5274 | −0.5141 | 1.2981 |
| −0.110 | 1.19×10¹⁸ | 2.2096 | 0.6556 | −1.2118 | 1.1398 | −1.1111 | 2.8067 |
| −0.090 | 2.57×10¹⁸ | 4.7607 | 1.4113 | −2.6094 | 2.4549 | −2.3939 | 6.0514 |
| −0.070 | 5.52×10¹⁸ | 10.1880 | 3.0141 | −5.5765 | 5.2497 | −5.1223 | 12.9686 |
| −0.050 | 1.17×10¹⁹ | 21.5021 | 6.3344 | −11.7360 | 11.0622 | −10.8083 | 27.4525 |
| −0.030 | 2.44×10¹⁹ | 44.1861 | 12.9032 | −23.9794 | 22.6592 | −22.2013 | 56.7541 |
| −0.010 | 4.89×10¹⁹ | 86.7080 | 24.8865 | −46.5471 | 44.1883 | −43.5383 | 112.6430 |
| +0.010 | 9.30×10¹⁹ | 158.9990 | 44.2105 | −83.7598 | 80.1409 | −79.7830 | 210.5960 |

Between those rows, the 1.0×10¹⁷ electrons per cm³ of a net doping of 10¹⁷ have this σ/τ, in the same unit:

```
    0.1853     0.0550    -0.1017
    0.0550     0.0956    -0.0932
   -0.1017    -0.0932     0.2353
```

Dividing by ne²/mₑ = 0.2818, also in that unit, gives 1/m in 1/mₑ:

```
    0.658     0.195    -0.361
    0.195     0.339    -0.331
   -0.361    -0.331     0.835
```

Its principal masses are 0.79 along [−1 0 1], 2.6 along [2 0 1] and 5.8 along (−0.05, 0.90, 0.43). The conductivity mass of grains side by side is their harmonic mean, 1.64 mₑ. The Fermi level lies 0.174 eV from the edge, inside the gap, where one parabolic band of free electrons would hold 2.97×10¹⁶ per cm³. The density-of-states mass is therefore (1.00×10¹⁷/2.97×10¹⁶)^(2/3) = 2.25 mₑ.

With four different tenths of the k-points left out of the fit, though never the two at the edges, the conductivity mass is 1.642, 1.646, 1.659 and 1.649. Its largest change, 0.022 mₑ, is taken as the error from the sampling. BoltzTraP2's four fits and sums, for both carriers, took 13 s on 4 CPUs (AMD EPYC).

Hotter carriers reach further from the edge, where a band is no longer a parabola and other valleys begin:

| Carriers | T (K) | Lightest | Middle | Heaviest | Conductivity mass | Density-of-states mass |
| --- | --- | --- | --- | --- | --- | --- |
| holes | 300 | 3.29 | 17.9 | over 30 | 8.14 | 6.68 |
| holes | 600 | 6.56 | over 30 | over 30 | 16.2 | 6.43 |
| holes | 900 | 10.2 | over 30 | over 30 | 24.9 | 5.70 |
| electrons | 300 | 0.785 | 2.60 | 5.77 | 1.64 | 2.25 |
| electrons | 600 | 1.21 | 3.19 | 8.60 | 2.39 | 2.76 |
| electrons | 900 | 1.64 | 3.93 | 10.8 | 3.14 | 2.91 |

### The undoped crystal

A band holds carriers as N = 2(m kT/2πħ²)^(3/2) levels at its edge would, with m the density-of-states mass above. Heat then excites nᵢ = √(N_c N_v) exp(−E_g/2kT) of each kind. The gap is 4.118 + 2.136 = 6.254 eV, with the correction from the dielectric-dependent hybrid of r²SCAN, and is kept at its value for atoms at rest. Hybrids differ in how much exact exchange they mix in, and so in the gap. In the calculation of this polymorph's optics, HSE06 widens it by 4.907 − 4.129 = 0.778 eV. That would multiply nᵢ at 300 K by exp((2.136 − 0.778) eV/2kT), which is about 2.6×10¹¹, and shows how uncertain nᵢ is.

| T (K) | N_c (per cm³) | N_v (per cm³) | E_g/2kT | nᵢ (per cm³) | Fermi level above the valence top (eV) |
| --- | --- | --- | --- | --- | --- |
| 300 | 8.44×10¹⁹ | 4.33×10²⁰ | 120.96 | 5.62×10⁻³³ | 3.148 |
| 600 | 3.26×10²⁰ | 1.16×10²¹ | 60.48 | 3.33×10⁻⁶ | 3.160 |
| 900 | 6.48×10²⁰ | 1.78×10²¹ | 40.32 | 3310 | 3.166 |

### The Hall effect

With one kind of carrier alone, a Hall measurement gives n/r in place of the carriers' density n. With one time between collisions, the factor r is 1 for a single parabolic band, and departs from it where bands are warped or where light and heavy carriers conduct together. The sums were taken on a mesh of 63×55×49. For each carrier, S is the sum of v²(−∂f/∂E) along an axis, in 1/mₑ, and A is that of the slopes times the band's curvature in the plane of two axes, in 1/mₑ². For a field along axis 3, r₃ = A₁₂/(S₁S₂), and likewise for the others. None is given where the carriers would have to move along an axis with a mass over 3, since they would hop. A time that changes with energy would raise r. The fit and these sums took 9 s on 16 CPUs (AMD EPYC).

For electrons, axes 1, 2 and 3 lie along [−1 0 1], [−2 0 −1] and (−0.05, 0.90, 0.43).

| T (K) | Per cm³ | S₁ | S₂ | S₃ | A₂₃ | A₁₃ | A₁₂ | r₃ |
| --- | --- | --- | --- | --- | --- | --- | --- | --- |
| 300 | 10¹⁷ | 1.274 | 0.3851 | 0.1733 | 0.05239 | 0.2325 | 0.3980 | 0.81 |
| 300 | 10¹⁹ | 1.262 | 0.3845 | 0.1719 | 0.05139 | 0.2288 | 0.3903 | 0.80 |
| 300 | 10²⁰ | 1.170 | 0.3787 | 0.1601 | 0.04289 | 0.1983 | 0.3255 | 0.74 |
| 600 | 10¹⁷ | 0.8183 | 0.3184 | 0.1177 | 0.01368 | 0.1046 | 0.1079 | 0.42 |
| 600 | 10¹⁹ | 0.8148 | 0.3179 | 0.1173 | 0.01338 | 0.1036 | 0.1056 | 0.41 |
| 600 | 10²⁰ | 0.7840 | 0.3132 | 0.1135 | 0.01079 | 0.09507 | 0.08624 | 0.36 |
| 900 | 10¹⁷ | 0.5987 | 0.2628 | 0.09455 | 3.869×10⁻⁴ | 0.05652 | 0.02056 | 0.13 |
| 900 | 10¹⁹ | 0.5969 | 0.2624 | 0.09436 | 2.647×10⁻⁴ | 0.05610 | 0.01971 | 0.13 |
| 900 | 10²⁰ | 0.5812 | 0.2588 | 0.09264 | −8.031×10⁻⁴ | 0.05240 | 0.01238 | 0.08 |

### Limits

A mass's error bar is its largest change when a tenth of the k-points is left out of the fit. That covers the sampling alone, and not the functional or the model. Along (−0.05, 0.90, 0.43) the electrons' mass is over 3, so their motion that way would be by hopping, and band transport's values along it aren't to be believed. Two of the holes' bands meet within 0.1 eV of the edge. The series rounds such a crossing, which can move the mass by more than its error bar. Spin–orbit coupling is left out of S37, though heavy elements make up much of a band edge in the run that relaxed the cell, so that side's mass is uncertain. No Boltzmann mobility is given for holes. The holes' conductivity mass is over 3 electron masses, so they would go only about an atomic spacing between collisions, and band transport doesn't describe them. No Boltzmann mobility is given for electrons. It would need the static permittivity and the elastic constants of this cell from DFT. Whether the crystal can be doped is a question for its defects.

## Thermoelectric transport in Sr2CdSi6Pb3O18 (S37)

The bands are VASP's, in r²SCAN, with a Hubbard U where the polymorph has one.

The values are those of state S37, which stands for the polymorph. The bands, and any rates of scattering, are those of the calculation of the carriers.

### From the bands alone

The Seebeck coefficient S is the mean entropy that a carrier takes with it, over its charge. It depends on how the time between collisions changes with energy, and not on its size, so with few carriers, all of one kind, the bands nearly settle it. Rigid bands are filled to each doping. Two simple models show how much it hangs on the scattering: one time for all carriers, and a rate in proportion to the density of states, as sound waves give. σ/τ is the conductivity for each second of that one time. A mean S is tr(σS)/tr σ, in which each direction counts by its conductivity, so off-diagonal terms can put it outside the three entries shown. The second model's rate can turn the sign of S, which is that model's doing and no prediction. Where heat excites about as many carriers as the doping gives, electrons and holes cancel in S, which then hangs on the gap and on the ratio of their times.

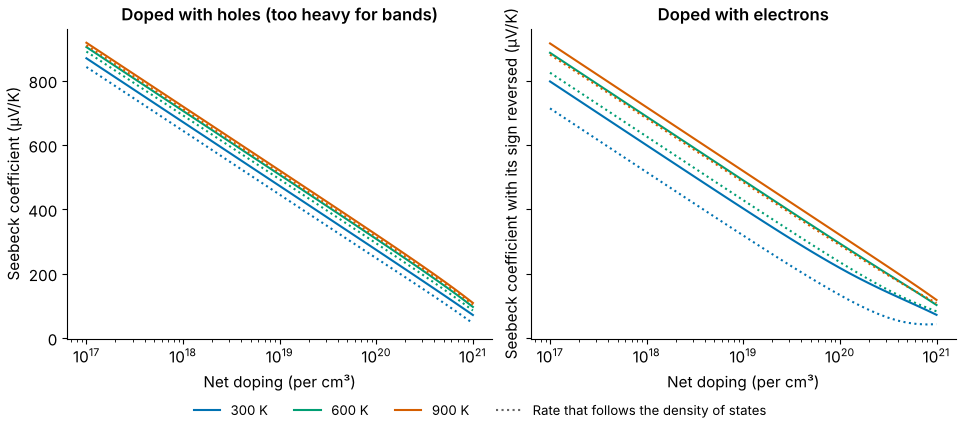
The Seebeck coefficient of Sr2CdSi6Pb3O18 (S37) from its bands alone, for grains side by side. Solid lines give every carrier the same time between collisions, and dotted ones a rate of scattering in proportion to the density of states. Where the carriers are too heavy for bands, the values are only formal.

With holes, which are too heavy for band transport, so that these are formal values, BoltzTraP2's sums give the following, with S in μV/K:

| T (K) | Net doping per cm³ | Fermi level into the band (eV) | S xx | S yy | S zz | Mean S | Mean S in the second model | σ/τ (S/(m s)) |
| --- | --- | --- | --- | --- | --- | --- | --- | --- |
| 300 | 10¹⁷ | −0.216 | +872 | +854 | +867 | +870 | +842 | 3.46×10¹⁴ |
| 300 | 3×10¹⁷ | −0.188 | +777 | +759 | +773 | +775 | +748 | 1.04×10¹⁵ |
| 300 | 10¹⁸ | −0.157 | +673 | +656 | +669 | +671 | +644 | 3.46×10¹⁵ |
| 300 | 3×10¹⁸ | −0.128 | +579 | +561 | +574 | +576 | +549 | 1.04×10¹⁶ |
| 300 | 10¹⁹ | −0.097 | +475 | +458 | +471 | +473 | +446 | 3.45×10¹⁶ |
| 300 | 3×10¹⁹ | −0.068 | +380 | +363 | +377 | +378 | +351 | 1.03×10¹⁷ |
| 300 | 10²⁰ | −0.036 | +275 | +261 | +275 | +274 | +248 | 3.32×10¹⁷ |
| 300 | 3×10²⁰ | −0.004 | +179 | +172 | +187 | +178 | +154 | 9.14×10¹⁷ |
| 300 | 10²¹ | +0.040 | +68 | +82 | +99 | +72 | +46 | 2.22×10¹⁸ |
| 600 | 10¹⁷ | −0.484 | +903 | +906 | +917 | +904 | +890 | 1.74×10¹⁴ |
| 600 | 3×10¹⁷ | −0.427 | +808 | +812 | +823 | +810 | +796 | 5.23×10¹⁴ |
| 600 | 10¹⁸ | −0.365 | +704 | +708 | +719 | +706 | +692 | 1.74×10¹⁵ |
| 600 | 3×10¹⁸ | −0.308 | +610 | +613 | +624 | +611 | +597 | 5.22×10¹⁵ |
| 600 | 10¹⁹ | −0.245 | +506 | +510 | +521 | +507 | +493 | 1.74×10¹⁶ |
| 600 | 3×10¹⁹ | −0.188 | +411 | +415 | +426 | +413 | +399 | 5.18×10¹⁶ |
| 600 | 10²⁰ | −0.125 | +306 | +311 | +322 | +308 | +294 | 1.69×10¹⁷ |
| 600 | 3×10²⁰ | −0.065 | +208 | +215 | +226 | +211 | +197 | 4.74×10¹⁷ |
| 600 | 10²¹ | +0.010 | +93 | +105 | +115 | +97 | +85 | 1.25×10¹⁸ |
| 900 | 10¹⁷ | −0.759 | +915 | +934 | +933 | +918 | +910 | 1.13×10¹⁴ |
| 900 | 3×10¹⁷ | −0.674 | +821 | +839 | +839 | +823 | +815 | 3.39×10¹⁴ |
| 900 | 10¹⁸ | −0.580 | +717 | +735 | +735 | +719 | +712 | 1.13×10¹⁵ |
| 900 | 3×10¹⁸ | −0.495 | +622 | +640 | +640 | +625 | +617 | 3.39×10¹⁵ |
| 900 | 10¹⁹ | −0.402 | +519 | +537 | +536 | +521 | +513 | 1.13×10¹⁶ |
| 900 | 3×10¹⁹ | −0.316 | +424 | +442 | +441 | +426 | +418 | 3.37×10¹⁶ |
| 900 | 10²⁰ | −0.221 | +319 | +338 | +337 | +321 | +314 | 1.10×10¹⁷ |
| 900 | 3×10²⁰ | −0.132 | +221 | +242 | +240 | +224 | +216 | 3.12×10¹⁷ |
| 900 | 10²¹ | −0.023 | +106 | +135 | +128 | +109 | +104 | 8.47×10¹⁷ |

With four different tenths of the k-points left out of the fit, the mean S at 300 K and 10¹⁹ holes per cm³ is +472.2, +472.1, +472.6 and +472.8.

With electrons, BoltzTraP2's sums give the following, with S in μV/K:

| T (K) | Net doping per cm³ | Fermi level into the band (eV) | S xx | S yy | S zz | Mean S | Mean S in the second model | σ/τ (S/(m s)) |
| --- | --- | --- | --- | --- | --- | --- | --- | --- |
| 300 | 10¹⁷ | −0.174 | −798 | −779 | −829 | −798 | −714 | 1.72×10¹⁵ |
| 300 | 3×10¹⁷ | −0.146 | −703 | −684 | −735 | −703 | −619 | 5.16×10¹⁵ |
| 300 | 10¹⁸ | −0.115 | −600 | −580 | −631 | −599 | −515 | 1.72×10¹⁶ |
| 300 | 3×10¹⁸ | −0.086 | −505 | −486 | −537 | −505 | −421 | 5.15×10¹⁶ |
| 300 | 10¹⁹ | −0.054 | −403 | −383 | −434 | −402 | −319 | 1.71×10¹⁷ |
| 300 | 3×10¹⁹ | −0.024 | −311 | −292 | −342 | −311 | −227 | 5.05×10¹⁷ |
| 300 | 10²⁰ | +0.012 | −218 | −198 | −247 | −218 | −134 | 1.60×10¹⁸ |
| 300 | 3×10²⁰ | +0.053 | −144 | −128 | −167 | −145 | −65 | 4.29×10¹⁸ |
| 300 | 10²¹ | +0.113 | −71 | −69 | −80 | −72 | −43 | 1.09×10¹⁹ |
| 600 | 10¹⁷ | −0.418 | −887 | −885 | −902 | −887 | −825 | 1.18×10¹⁵ |
| 600 | 3×10¹⁷ | −0.361 | −792 | −790 | −807 | −792 | −730 | 3.53×10¹⁵ |
| 600 | 10¹⁸ | −0.299 | −688 | −687 | −703 | −688 | −626 | 1.18×10¹⁶ |
| 600 | 3×10¹⁸ | −0.242 | −594 | −592 | −609 | −594 | −532 | 3.53×10¹⁶ |
| 600 | 10¹⁹ | −0.180 | −490 | −489 | −505 | −490 | −428 | 1.17×10¹⁷ |
| 600 | 3×10¹⁹ | −0.122 | −396 | −395 | −410 | −396 | −335 | 3.50×10¹⁷ |
| 600 | 10²⁰ | −0.057 | −294 | −294 | −307 | −294 | −236 | 1.14×10¹⁸ |
| 600 | 3×10²⁰ | +0.007 | −202 | −207 | −213 | −202 | −153 | 3.20×10¹⁸ |
| 600 | 10²¹ | +0.095 | −103 | −120 | −105 | −103 | −83 | 8.77×10¹⁸ |
| 900 | 10¹⁷ | −0.681 | −917 | −927 | −922 | −916 | −881 | 8.98×10¹⁴ |
| 900 | 3×10¹⁷ | −0.595 | −822 | −832 | −827 | −821 | −786 | 2.69×10¹⁵ |
| 900 | 10¹⁸ | −0.502 | −719 | −728 | −724 | −717 | −683 | 8.98×10¹⁵ |
| 900 | 3×10¹⁸ | −0.417 | −624 | −634 | −629 | −623 | −588 | 2.69×10¹⁶ |
| 900 | 10¹⁹ | −0.323 | −520 | −530 | −525 | −519 | −484 | 8.96×10¹⁶ |
| 900 | 3×10¹⁹ | −0.237 | −426 | −436 | −430 | −424 | −390 | 2.67×10¹⁷ |
| 900 | 10²⁰ | −0.141 | −322 | −333 | −326 | −320 | −288 | 8.76×10¹⁷ |
| 900 | 3×10²⁰ | −0.049 | −227 | −240 | −230 | −226 | −199 | 2.50×10¹⁸ |
| 900 | 10²¹ | +0.069 | −121 | −139 | −119 | −118 | −109 | 7.08×10¹⁸ |

With four different tenths of the k-points left out of the fit, the mean S at 300 K and 10¹⁹ electrons per cm³ is −402.9, −401.8, −403.8 and −403.0.

### Limits

The error bar on a Seebeck coefficient from the bands alone is its largest change when a tenth of the k-points is left out of the fit. That covers the sampling alone, and not the functional or the model. Along (−0.05, 0.90, 0.43) the electrons' mass is over 3, so their motion that way would be by hopping, and band transport's values along it aren't to be believed. Two of the holes' bands meet within 0.1 eV of the edge. The series rounds such a crossing, which can move the mass by more than its error bar. Spin–orbit coupling is left out of S37, though heavy elements make up much of a band edge in the run that relaxed the cell, so that side's mass is uncertain. No power factor is given for holes. The holes' conductivity mass is over 3 electron masses, so they would go only about an atomic spacing between collisions, and band transport doesn't describe them. No power factor is given for electrons. It would need the static permittivity and the elastic constants of this cell from DFT. The holes are so heavy that they may hop, and the Seebeck coefficient of a band then doesn't apply. The bands are taken as rigid, and as they are at 0 K. Whether the crystal can be doped so far, or survives these temperatures, isn't decided here.
